# Simulated properties of LiScAlPbBr9, polymorph F2

The nominal charges in LiScAlPbBr9 are Li +1, Sc +3, Al +3, Pb +2 and Br -1. A structure search gave the polymorphs and their orderings their names. “The learned potential” is the interatomic potential of that search. Our DFT code, like VASP, is a plane-wave DFT code. These logs supplement a report on the compound, whose other calculations supply the inputs that aren't derived here.

F2-1, one ordering of polymorph F2, as relaxed in r²SCAN+rVV10 with no U, in fractional coordinates:
P1; a 6.841, b 7.279, c 16.645, α 83.3, β 78.3, γ 86.8
Li 0.346 0.675 0.490
Li 0.601 0.073 0.995
Sc 0.154 0.232 0.889
Sc 0.043 0.903 0.102
Al 0.406 0.298 0.390
Al 0.779 0.862 0.604
Pb 0.499 0.755 0.225
Pb 0.699 0.377 0.764
Br 0.266 0.387 0.275
Br 0.108 0.203 0.741
Br 0.087 0.931 0.251
Br 0.500 0.038 0.852
Br 0.225 0.227 0.044
Br 0.184 0.344 0.509
Br 0.531 0.995 0.389
Br 0.796 0.398 0.928
Br 0.661 0.500 0.385
Br 0.318 0.548 0.852
Br 0.878 0.586 0.140
Br 0.659 0.163 0.607
Br 0.400 0.737 0.063
Br 0.505 0.674 0.617
Br 0.999 0.843 0.480
Br 0.971 0.907 0.948
Br 0.697 0.098 0.139
Br 0.930 0.749 0.713
Li has 5 or 6 Br at 2.56–2.90 Å; Sc has 6 Br at 2.57–2.72 Å; Al has 4 Br at 2.30–2.34 Å; Pb has 7 Br at 2.93–3.49 Å.
By those neighbours, no two Li share an anion; the Sc polyhedra share edges with one another and form isolated groups; no two Al share an anion; no two Pb share an anion. All the bonds between cations and anions together form a three-dimensional network.

A calculation below may use another cell or other axes, or relax the structure again.

## Charges and bonding of LiScAlPbBr9 in polymorph F2

Values are for ordering F2-1 (P1) alone. It stands for 100% of this polymorph's weight at 300 K, which includes any orderings that have no DFT of their own.

Bader's analysis divides space at the surfaces across which the electron density has no gradient, so that each nucleus has a basin. The basins were found in the density of all electrons, rebuilt from the projector-augmented waves, with the weights of Yu and Trinkle in critic2. The smooth valence density was then added up in them, since a grid can't resolve the cusps at the nuclei.

The cell has 26 atoms, and these vectors in Å, which fix the axes x, y and z and all fractional coordinates: a₁ = (6.8411, -0.0007, -0.0039); a₂ = (0.4036, 7.2676, -0.0047); a₃ = (3.3763, 1.7543, 16.2043). The density is that of r²SCAN+rVV10 in VASP at 600 eV, on a 4×3×2 mesh of k-points, and is tabulated on a grid of 120×128×288 points.

```
       N       E                     dE             d eps       ncg     rms          rms(c)
DAV:   1    -0.433863734821E+03   -0.43386E+03   -0.45298E+00  4416   0.111E+01    0.249E+00
DAV:   2    -0.433884284211E+03   -0.20549E-01   -0.41231E-01  5896   0.409E+00    0.187E+00
DAV:   3    -0.433883833601E+03    0.45061E-03   -0.12172E-01  4856   0.151E+00    0.351E-01
DAV:   4    -0.433882993586E+03    0.84002E-03   -0.19071E-02  5472   0.707E-01    0.285E-01
DAV:   5    -0.433882449099E+03    0.54449E-03   -0.31237E-03  5384   0.247E-01    0.185E-01
DAV:   6    -0.433882480790E+03   -0.31691E-04   -0.78739E-04  5440   0.122E-01    0.569E-02
DAV:   7    -0.433882538114E+03   -0.57323E-04   -0.97823E-05  4728   0.574E-02    0.303E-02
DAV:   8    -0.433882549173E+03   -0.11059E-04   -0.91582E-06  2688   0.261E-02    0.158E-02
DAV:   9    -0.433882545731E+03    0.34418E-05   -0.42909E-06  2648   0.271E-02
   1 F= -.43388255E+03 E0= -.43388255E+03  d E =-.144554-118
```

This is critic2's table, with the atoms in order of atomic number. Volumes are in bohr³, each of 0.14818 Å³. The last column has the valence electrons in each basin, and the columns cp, ncp and mult, which label the sites, aren't used. Nor are Pop and Lap, the sums of the whole density and its Laplacian, which the cusps spoil.

```
* Integrated atomic properties
# Integrable properties 1 to 4
# Id   cp   ncp   Name  Z   mult     Volume            Pop             Lap          electrons
  1    1    1      Li   3   --   2.86730369E+01  2.08887450E+00 -1.17713679E-02  2.08927664E+00
  2    2    2      Li   3   --   2.65195434E+01  2.09006374E+00  2.19478854E-01  2.09027833E+00
  3    3    3      Al   13  --   3.72223449E+01  1.08253921E+01  5.07391359E-02  6.97276910E-01
  4    4    4      Al   13  --   3.72093345E+01  1.05909721E+01  3.59210462E-02  6.94330045E-01
  5    5    5      Sc   21  --   7.05912134E+01  1.87941054E+01 -6.46401904E-01  9.09762107E+00
  6    6    6      Sc   21  --   7.05656849E+01  1.86554274E+01 -1.06322747E+00  9.09708072E+00
  7    7    7      Br   35  --   2.84224083E+02  3.48733254E+01  4.73786986E-01  7.72702723E+00
  8    8    8      Br   35  --   2.65186515E+02  3.68827860E+01  5.29654118E-01  7.61603835E+00
  9    9    9      Br   35  --   2.67200400E+02  3.48073972E+01  9.78015911E-01  7.62046502E+00
  10   10   10     Br   35  --   2.50059717E+02  3.49106076E+01 -1.68156615E-01  7.66886341E+00
  11   11   11     Br   35  --   2.43541778E+02  3.54290046E+01 -4.04795230E-01  7.70339620E+00
  12   12   12     Br   35  --   2.95384615E+02  3.67560248E+01  2.00130205E-01  7.79466517E+00
  13   13   13     Br   35  --   2.77872944E+02  3.50279997E+01 -8.97426839E-01  7.78627660E+00
  14   14   14     Br   35  --   2.52267187E+02  3.46438093E+01 -2.63189264E+00  7.65162366E+00
  15   15   15     Br   35  --   2.92688864E+02  3.67372247E+01  2.06686002E-01  7.77506155E+00
  16   16   16     Br   35  --   2.54708324E+02  3.57611763E+01  3.74362743E-01  7.60719710E+00
  17   17   17     Br   35  --   2.56992802E+02  3.45167049E+01  1.66674211E-01  7.60408054E+00
  18   18   18     Br   35  --   2.78073390E+02  3.76215998E+01  2.79664355E-01  7.74967801E+00
  19   19   19     Br   35  --   2.51483958E+02  3.65968504E+01 -4.97876777E-01  7.64049927E+00
  20   20   20     Br   35  --   2.88307017E+02  3.44967066E+01 -4.53912237E-02  7.79704368E+00
  21   21   21     Br   35  --   2.93647921E+02  3.70427874E+01 -6.71060580E-02  7.80109313E+00
  22   22   22     Br   35  --   2.44244983E+02  3.51646091E+01  3.23324991E-01  7.70325811E+00
  23   23   23     Br   35  --   2.51177116E+02  3.44867734E+01 -7.56412792E-02  7.67021029E+00
  24   24   24     Br   35  --   2.79642223E+02  3.50643962E+01  3.23065936E-01  7.73244088E+00
  25   25   25     Pb   82  --   1.70357273E+02  7.82942935E+01 -3.49244538E-02  1.47983172E+01
  26   26   26     Pb   82  --   1.70026887E+02  8.46905274E+01  2.38310735E+00  1.47869005E+01
------------------------------------------------------------------------------------------------
  Sum                            5.43786916E+03  8.66849440E+02 -1.30571109E-11  1.92000000E+02
```

critic2 took 20.3 s, reading the grids included, with 16 threads (Intel(R) Xeon(R) Processor).

The basins hold 192.000 of the cell's 192 valence electrons, and fill 805.81 of its 805.81 Å³. An atom's charge is the valence count that the calculation gives it, less the electrons N in its basin. Its radius is that of a sphere of the basin's volume.

| Site | Atoms | Fractional position | Valence | N | Charge (e) | Volume (Å³) | Radius (Å) |
| --- | --- | --- | --- | --- | --- | --- | --- |
| Li1 | 1 | 0.346 0.675 0.490 | 3 | 2.089 | +0.911 | 4.25 | 1.00 |
| Li2 | 1 | 0.601 0.073 0.995 | 3 | 2.090 | +0.910 | 3.93 | 0.98 |
| Sc1 | 1 | 0.153 0.232 0.889 | 11 | 9.098 | +1.902 | 10.46 | 1.36 |
| Sc2 | 1 | 0.043 0.903 0.102 | 11 | 9.097 | +1.903 | 10.46 | 1.36 |
| Al1 | 1 | 0.406 0.298 0.390 | 3 | 0.697 | +2.303 | 5.52 | 1.10 |
| Al2 | 1 | 0.779 0.862 0.604 | 3 | 0.694 | +2.306 | 5.51 | 1.10 |
| Pb1 | 1 | 0.499 0.755 0.225 | 16 | 14.798 | +1.202 | 25.24 | 1.82 |
| Pb2 | 1 | 0.699 0.377 0.764 | 16 | 14.787 | +1.213 | 25.20 | 1.82 |
| Br1 | 1 | 0.266 0.387 0.275 | 7 | 7.727 | -0.727 | 42.12 | 2.16 |
| Br2 | 1 | 0.108 0.203 0.741 | 7 | 7.616 | -0.616 | 39.30 | 2.11 |
| Br3 | 1 | 0.087 0.931 0.251 | 7 | 7.620 | -0.620 | 39.59 | 2.11 |
| Br4 | 1 | 0.500 0.038 0.852 | 7 | 7.669 | -0.669 | 37.06 | 2.07 |
| Br5 | 1 | 0.225 0.227 0.044 | 7 | 7.703 | -0.703 | 36.09 | 2.05 |
| Br6 | 1 | 0.184 0.344 0.509 | 7 | 7.795 | -0.795 | 43.77 | 2.19 |
| Br7 | 1 | 0.531 0.995 0.389 | 7 | 7.786 | -0.786 | 41.18 | 2.14 |
| Br8 | 1 | 0.796 0.398 0.928 | 7 | 7.652 | -0.652 | 37.38 | 2.07 |
| Br9 | 1 | 0.661 0.500 0.385 | 7 | 7.775 | -0.775 | 43.37 | 2.18 |
| Br10 | 1 | 0.318 0.548 0.852 | 7 | 7.607 | -0.607 | 37.74 | 2.08 |
| Br11 | 1 | 0.878 0.586 0.140 | 7 | 7.604 | -0.604 | 38.08 | 2.09 |
| Br12 | 1 | 0.659 0.163 0.607 | 7 | 7.750 | -0.750 | 41.21 | 2.14 |
| Br13 | 1 | 0.400 0.737 0.063 | 7 | 7.641 | -0.641 | 37.27 | 2.07 |
| Br14 | 1 | 0.505 0.674 0.617 | 7 | 7.797 | -0.797 | 42.72 | 2.17 |
| Br15 | 1 | 0.999 0.843 0.480 | 7 | 7.801 | -0.801 | 43.51 | 2.18 |
| Br16 | 1 | 0.971 0.907 0.948 | 7 | 7.703 | -0.703 | 36.19 | 2.05 |
| Br17 | 1 | 0.697 0.098 0.139 | 7 | 7.670 | -0.670 | 37.22 | 2.07 |
| Br18 | 1 | 0.930 0.749 0.713 | 7 | 7.732 | -0.732 | 41.44 | 2.15 |

For an error bar the charges were found again in r²SCAN with lighter settings: 500 eV, a 2×2×1 mesh, a grid of 96×100×240 points and no rVV10.

```
* Integrated atomic properties
# Integrable properties 1 to 4
# Id   cp   ncp   Name  Z   mult     Volume            Pop             Lap          electrons
  1    1    1      Li   3   --   2.88269299E+01  2.08839280E+00 -1.72388902E-02  2.08932737E+00
  2    2    2      Li   3   --   2.67667644E+01  2.09056316E+00  3.04028488E-01  2.09096861E+00
  3    3    3      Al   13  --   3.75223714E+01  1.05882961E+01 -1.22854379E-01  7.02552924E-01
  4    4    4      Al   13  --   3.75298284E+01  1.09237646E+01  2.76704732E-01  6.99499214E-01
  5    5    5      Sc   21  --   7.07666159E+01  1.86956393E+01 -8.73139111E-01  9.09701708E+00
  6    6    6      Sc   21  --   7.07444291E+01  1.84480850E+01 -1.02201048E+00  9.09650533E+00
  7    7    7      Br   35  --   2.84165242E+02  3.43962754E+01  2.40602458E-01  7.72633660E+00
  8    8    8      Br   35  --   2.65378659E+02  3.41605456E+01  8.23806878E-01  7.61766483E+00
  9    9    9      Br   35  --   2.67442296E+02  3.53175947E+01  7.01516184E-01  7.62215537E+00
  10   10   10     Br   35  --   2.49960412E+02  3.44516503E+01 -1.86684550E-01  7.66899581E+00
  11   11   11     Br   35  --   2.43458017E+02  3.41569384E+01  6.54922388E-02  7.70380594E+00
  12   12   12     Br   35  --   2.95322958E+02  3.43912082E+01 -3.33665984E-02  7.79332759E+00
  13   13   13     Br   35  --   2.77541486E+02  3.43963143E+01  9.03630972E-02  7.78473064E+00
  14   14   14     Br   35  --   2.52262579E+02  3.43671533E+01 -5.50357125E-01  7.65262386E+00
  15   15   15     Br   35  --   2.92673704E+02  3.42763543E+01 -2.66201665E-02  7.77417314E+00
  16   16   16     Br   35  --   2.54407525E+02  3.40874626E+01 -2.90294905E-01  7.60749993E+00
  17   17   17     Br   35  --   2.56681343E+02  3.40936994E+01 -1.33595655E-01  7.60436536E+00
  18   18   18     Br   35  --   2.77835673E+02  3.45829753E+01 -1.82540446E-01  7.74859302E+00
  19   19   19     Br   35  --   2.51506529E+02  3.42972496E+01 -2.26515618E+00  7.64166111E+00
  20   20   20     Br   35  --   2.88287901E+02  3.42799294E+01  1.50107353E-01  7.79604928E+00
  21   21   21     Br   35  --   2.93664611E+02  3.50245952E+01  6.46733879E-02  7.80010413E+00
  22   22   22     Br   35  --   2.44161142E+02  3.42092113E+01  1.04555387E+00  7.70372673E+00
  23   23   23     Br   35  --   2.51062301E+02  3.52548340E+01  1.49295810E-04  7.67036753E+00
  24   24   24     Br   35  --   2.79567174E+02  3.71263076E+01 -1.24306743E+00  7.73173244E+00
  25   25   25     Pb   82  --   1.70363234E+02  7.81250421E+01  2.20871864E+00  1.47939777E+01
  26   26   26     Pb   82  --   1.69969430E+02  7.95452669E+01  9.75209302E-01  1.47822386E+01
------------------------------------------------------------------------------------------------
  Sum                            5.43786916E+03  8.43375349E+02  3.05422354E-13  1.92000000E+02
```

critic2 took 9.7 s, reading the grids included, with 16 threads (AMD EPYC).

Then they were found with those settings in the hybrid HSE06.

```
       N       E                     dE             d eps       ncg     rms          rms(c)
DAV:   1    -0.123933126288E+03   -0.12393E+03   -0.75158E+00  1624   0.246E+01    0.686E+00
DAV:   2    -0.123889949329E+03    0.43177E-01   -0.29102E-01  1576   0.344E+00    0.691E+00
DAV:   3    -0.123835028789E+03    0.54921E-01   -0.86754E-02  1680   0.241E+00    0.580E+00
DAV:   4    -0.123817311058E+03    0.17718E-01   -0.30326E-02  1448   0.141E+00    0.464E+00
DAV:   5    -0.123811251718E+03    0.60593E-02   -0.10787E-02  1072   0.797E-01    0.360E+00
DAV:   6    -0.123809101972E+03    0.21497E-02   -0.53854E-03  1108   0.487E-01    0.273E+00
DAV:   7    -0.123808332874E+03    0.76910E-03   -0.16790E-03   780   0.299E-01    0.206E+00
DAV:   8    -0.123808026446E+03    0.30643E-03   -0.73090E-04   616   0.239E-01    0.154E+00
DAV:   9    -0.123807897581E+03    0.12886E-03   -0.38861E-04   564   0.198E-01    0.115E+00
DAV:  10    -0.123807857062E+03    0.40519E-04   -0.33359E-04   552   0.180E-01    0.863E-01
DAV:  11    -0.123807853808E+03    0.32543E-05   -0.23870E-04   552   0.164E-01    0.644E-01
DAV:  12    -0.123807859918E+03   -0.61099E-05   -0.17798E-04   552   0.160E-01    0.480E-01
DAV:  13    -0.123807870995E+03   -0.11078E-04   -0.13724E-04   540   0.131E-01    0.357E-01
DAV:  14    -0.123807881943E+03   -0.10948E-04   -0.10030E-04   528   0.128E-01
   1 F= -.12380788E+03 E0= -.12380788E+03  d E =-.703936E-16
```

```
* Integrated atomic properties
# Integrable properties 1 to 4
# Id   cp   ncp   Name  Z   mult     Volume            Pop             Lap          electrons
  1    1    1      Li   3   --   2.93294200E+01  2.09549684E+00 -1.49142367E-02  2.09627335E+00
  2    2    2      Li   3   --   2.71841529E+01  2.09805572E+00  2.25744647E-01  2.09831336E+00
  3    3    3      Al   13  --   3.83800401E+01  1.06123959E+01 -1.31063693E-01  7.26189803E-01
  4    4    4      Al   13  --   3.83887953E+01  1.09479640E+01  2.56888839E-01  7.23228003E-01
  5    5    5      Sc   21  --   7.02348952E+01  1.86481593E+01 -8.96431335E-01  9.04996811E+00
  6    6    6      Sc   21  --   7.02139704E+01  1.84006324E+01 -1.14310088E+00  9.04950305E+00
  7    7    7      Br   35  --   2.84276322E+02  3.43953309E+01  2.16778882E-01  7.72553368E+00
  8    8    8      Br   35  --   2.66068844E+02  3.41771027E+01  8.71291851E-01  7.63417731E+00
  9    9    9      Br   35  --   2.68108970E+02  3.53343047E+01  8.45737997E-01  7.63879057E+00
  10   10   10     Br   35  --   2.50348690E+02  3.44622183E+01 -1.64957583E-01  7.67942424E+00
  11   11   11     Br   35  --   2.43370935E+02  3.41664529E+01  5.51951268E-02  7.71326599E+00
  12   12   12     Br   35  --   2.95073862E+02  3.43836407E+01 -2.22061900E-02  7.78574478E+00
  13   13   13     Br   35  --   2.77348197E+02  3.43925365E+01  7.74009202E-02  7.78081230E+00
  14   14   14     Br   35  --   2.52604649E+02  3.43788091E+01 -1.23829394E+00  7.66414342E+00
  15   15   15     Br   35  --   2.92792360E+02  3.42731823E+01 -4.26527377E-02  7.77096836E+00
  16   16   16     Br   35  --   2.54963575E+02  3.41046559E+01 -2.62495304E-01  7.62463855E+00
  17   17   17     Br   35  --   2.57235164E+02  3.41104392E+01 -1.15777699E-01  7.62106698E+00
  18   18   18     Br   35  --   2.77832772E+02  3.45807420E+01 -1.53300710E-01  7.74635013E+00
  19   19   19     Br   35  --   2.51875800E+02  3.43093925E+01 -2.06768359E+00  7.65362374E+00
  20   20   20     Br   35  --   2.88151923E+02  3.42750751E+01  1.67139503E-01  7.79113434E+00
  21   21   21     Br   35  --   2.93300112E+02  3.50171314E+01  6.02400231E-02  7.79254061E+00
  22   22   22     Br   35  --   2.44072466E+02  3.42186558E+01  1.05952111E+00  7.71313043E+00
  23   23   23     Br   35  --   2.51447921E+02  3.52655402E+01  6.24568743E-02  7.68091473E+00
  24   24   24     Br   35  --   2.79678668E+02  3.71251553E+01 -1.25464837E+00  7.73068528E+00
  25   25   25     Pb   82  --   1.67990179E+02  7.80906965E+01  1.99630277E+00  1.47603844E+01
  26   26   26     Pb   82  --   1.67596474E+02  7.95114120E+01  1.61282774E+00  1.47491947E+01
------------------------------------------------------------------------------------------------
  Sum                            5.43786916E+03  8.43375178E+02 -3.34443584E-12  1.92000000E+02
```

The error bar is the root of the sum of the squares of the two changes in each element's mean. It covers the settings and the choice between these two functionals, and not the choice of how to divide space.

| Element | First run (e) | Lighter settings (e) | HSE06 (e) | ± |
| --- | --- | --- | --- | --- |
| Li | +0.910 | +0.910 | +0.903 | 0.007 |
| Sc | +1.903 | +1.903 | +1.950 | 0.047 |
| Al | +2.304 | +2.299 | +2.275 | 0.024 |
| Pb | +1.207 | +1.212 | +1.245 | 0.034 |
| Br | -0.703 | -0.703 | -0.708 | 0.005 |

Hirshfeld's rule divides space otherwise. It shares the density at each point among the atoms in proportion to their free, neutral densities, and usually gives smaller charges. Here it was applied to the smooth valence density of the first run.

```
* Integrated atomic properties
# Integrable properties 1 to 4
# Id   cp   ncp   Name  Z   mult     Volume            Pop             Lap          electrons
  1    1    1      Li   3   --   1.46120955E+02  2.89621156E+00  1.71548527E+00  2.86971558E+00
  2    2    2      Li   3   --   1.12530010E+02  2.93196683E+00  1.77610598E+00  2.90468433E+00
  3    3    3      Al   13  --   1.87284094E+02  1.28665180E+01  2.79194298E+00  2.72621969E+00
  4    4    4      Al   13  --   1.86209048E+02  1.26300171E+01  2.82177522E+00  2.71973328E+00
  5    5    5      Sc   21  --   1.86565727E+02  2.04202818E+01  2.97174588E+00  1.06718691E+01
  6    6    6      Sc   21  --   1.86777589E+02  2.02821329E+01  2.97102783E+00  1.06718100E+01
  7    7    7      Br   35  --   2.32679820E+02  3.42428018E+01 -9.36206827E-01  7.10198731E+00
  8    8    8      Br   35  --   2.22586465E+02  3.64230134E+01 -8.51852507E-01  7.16835276E+00
  9    9    9      Br   35  --   2.24233330E+02  3.43490463E+01 -8.44850922E-01  7.17421872E+00
  10   10   10     Br   35  --   2.06351572E+02  3.43652177E+01 -1.02405230E+00  7.13867072E+00
  11   11   11     Br   35  --   1.98972191E+02  3.48164260E+01 -1.15733403E+00  7.11004105E+00
  12   12   12     Br   35  --   2.35700325E+02  3.60724349E+01 -1.03196174E+00  7.11972067E+00
  13   13   13     Br   35  --   2.16304885E+02  3.43387973E+01 -1.11811814E+00  7.10464505E+00
  14   14   14     Br   35  --   2.07886985E+02  3.41060682E+01 -1.01056175E+00  7.12831758E+00
  15   15   15     Br   35  --   2.36309971E+02  3.60517895E+01 -1.06817275E+00  7.09772445E+00
  16   16   16     Br   35  --   2.16374147E+02  3.53075613E+01 -8.29711159E-01  7.16581737E+00
  17   17   17     Br   35  --   2.18047872E+02  3.40614501E+01 -8.27730061E-01  7.16093058E+00
  18   18   18     Br   35  --   2.25708391E+02  3.69909705E+01 -9.66931985E-01  7.12414718E+00
  19   19   19     Br   35  --   2.07593623E+02  3.60642868E+01 -1.00859064E+00  7.12188700E+00
  20   20   20     Br   35  --   2.22681832E+02  3.37956787E+01 -1.12834573E+00  7.10635139E+00
  21   21   21     Br   35  --   2.28936026E+02  3.63578770E+01 -1.07324372E+00  7.12510858E+00
  22   22   22     Br   35  --   1.99743793E+02  3.45521119E+01 -1.15442240E+00  7.10998584E+00
  23   23   23     Br   35  --   2.07139072E+02  3.39418744E+01 -1.02125276E+00  7.14058292E+00
  24   24   24     Br   35  --   2.26907533E+02  3.44273701E+01 -9.57379750E-01  7.10089902E+00
  25   25   25     Pb   82  --   2.48175799E+02  7.90763667E+01  1.45942521E+00  1.55698691E+01
  26   26   26     Pb   82  --   2.50048102E+02  8.54811689E+01  1.50321081E+00  1.55667104E+01
------------------------------------------------------------------------------------------------
  Sum                            5.43786916E+03  8.66849440E+02  8.74947892E-10  1.92000000E+02
```

critic2 took 31.2 s, reading the grids included, with 16 threads (Intel(R) Xeon(R) Processor).

| Element | Valence | Mean N | Hirshfeld charge (e) | Bader charge (e) |
| --- | --- | --- | --- | --- |
| Li | 3 | 2.887 | +0.113 | +0.910 |
| Sc | 11 | 10.672 | +0.328 | +1.903 |
| Al | 3 | 2.723 | +0.277 | +2.304 |
| Pb | 16 | 15.568 | +0.432 | +1.207 |
| Br | 7 | 7.128 | -0.128 | -0.703 |

The nominal charges are oxidation states that were assumed with the composition, and not calculated, so they need not be this structure's. Against them the mean Bader charges are Li +0.91 for +1 (91%), Sc +1.90 for +3 (63%), Al +2.30 for +3 (77%), Pb +1.21 for +2 (60%) and Br -0.70 for -1 (70%).

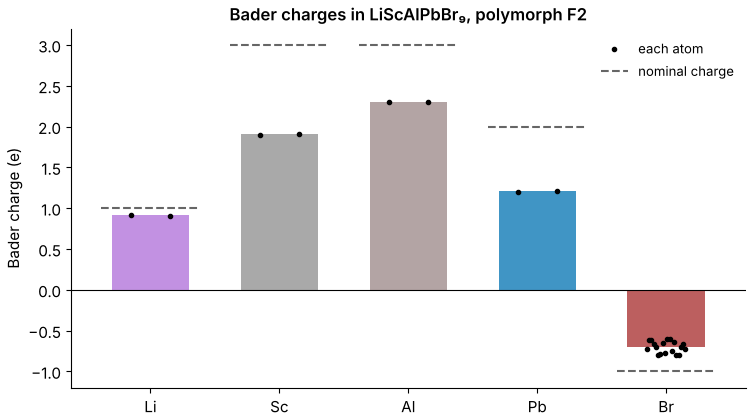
The Bader charge of each atom (dots) and each element's mean (bars), with the assumed nominal charges (dashed).

Neighbours are pairs with no third atom in the sphere that they span, and within 1.2 times either atom's nearest distance, with each distance scaled by the two covalent radii. A contact with under a fifth of the density of the densest one between the same elements is left out, as is one whose line dips twice. Along each pair's straight line the density of all electrons was interpolated, and its least value found. That lies close to the bond critical point of an unbent bond. It is low where closed shells touch, and higher where electrons are shared. Its place divides the distance into two radii.

| Pair | Distance (Å) | In the cell | Least density (e/Å³) | First radius (Å) | Second radius (Å) |
| --- | --- | --- | --- | --- | --- |
| Al1–Br6 | 2.295 | 1 | 0.430 | 0.83 | 1.47 |
| Al2–Br12 | 2.298 | 1 | 0.428 | 0.83 | 1.47 |
| Al2–Br15 | 2.307 | 1 | 0.418 | 0.83 | 1.48 |
| Al2–Br18 | 2.310 | 1 | 0.419 | 0.83 | 1.48 |
| Al1–Br1 | 2.312 | 1 | 0.418 | 0.83 | 1.48 |
| Al1–Br7 | 2.317 | 1 | 0.410 | 0.83 | 1.48 |
| Al1–Br9 | 2.331 | 1 | 0.401 | 0.84 | 1.49 |
| Al2–Br14 | 2.342 | 1 | 0.388 | 0.84 | 1.50 |
| Sc1–Br10 | 2.570 | 1 | 0.365 | 1.16 | 1.41 |
| Sc2–Br3 | 2.579 | 1 | 0.357 | 1.16 | 1.42 |
| Sc2–Br11 | 2.583 | 1 | 0.355 | 1.16 | 1.42 |
| Sc1–Br2 | 2.584 | 1 | 0.354 | 1.16 | 1.42 |
| Sc1–Br8 | 2.659 | 1 | 0.301 | 1.17 | 1.49 |
| Sc2–Br13 | 2.663 | 1 | 0.299 | 1.17 | 1.49 |
| Sc2–Br17 | 2.684 | 1 | 0.285 | 1.18 | 1.50 |
| Sc1–Br4 | 2.689 | 1 | 0.282 | 1.18 | 1.51 |
| Sc2–Br16 | 2.708 | 1 | 0.270 | 1.19 | 1.52 |
| Sc1–Br5 | 2.712 | 1 | 0.267 | 1.19 | 1.52 |
| Sc2–Br5 | 2.715 | 1 | 0.266 | 1.19 | 1.52 |
| Sc1–Br16 | 2.720 | 1 | 0.263 | 1.20 | 1.52 |
| Pb1–Br13 | 2.934 | 1 | 0.250 | 1.41 | 1.53 |
| Pb1–Br11 | 2.963 | 1 | 0.238 | 1.42 | 1.54 |
| Pb2–Br8 | 2.968 | 1 | 0.234 | 1.42 | 1.54 |
| Pb2–Br4 | 2.973 | 1 | 0.232 | 1.43 | 1.55 |
| Pb2–Br2 | 2.979 | 1 | 0.231 | 1.43 | 1.55 |
| Pb1–Br17 | 2.980 | 1 | 0.230 | 1.43 | 1.55 |
| Pb2–Br10 | 2.999 | 1 | 0.223 | 1.44 | 1.56 |
| Pb1–Br3 | 3.004 | 1 | 0.220 | 1.44 | 1.56 |
| Pb1–Br1 | 3.131 | 1 | 0.173 | 1.50 | 1.63 |
| Pb2–Br18 | 3.154 | 1 | 0.165 | 1.55 | 1.61 |
| Pb2–Br12 | 3.255 | 1 | 0.133 | 1.59 | 1.66 |
| Pb1–Br9 | 3.408 | 1 | 0.104 | 1.67 | 1.74 |
| Pb1–Br7 | 3.454 | 1 | 0.091 | 1.69 | 1.76 |
| Pb2–Br14 | 3.489 | 1 | 0.085 | 1.71 | 1.78 |
| Li1–Br14 | 2.556 | 1 | 0.098 | 0.82 | 1.74 |
| Li1–Br15 | 2.640 | 1 | 0.083 | 0.84 | 1.80 |
| Li2–Br17 | 2.640 | 1 | 0.084 | 0.84 | 1.80 |
| Li2–Br4 | 2.644 | 1 | 0.083 | 0.85 | 1.80 |
| Li1–Br6 | 2.670 | 1 | 0.081 | 0.85 | 1.82 |
| Li2–Br16 | 2.751 | 1 | 0.065 | 0.88 | 1.87 |
| Li2–Br5 | 2.753 | 1 | 0.064 | 0.88 | 1.87 |
| Li2–Br8 | 2.787 | 1 | 0.060 | 0.89 | 1.90 |
| Li1–Br9 | 2.825 | 1 | 0.058 | 0.90 | 1.92 |
| Li2–Br13 | 2.868 | 1 | 0.050 | 0.92 | 1.95 |
| Li1–Br7 | 2.905 | 1 | 0.044 | 0.93 | 1.98 |

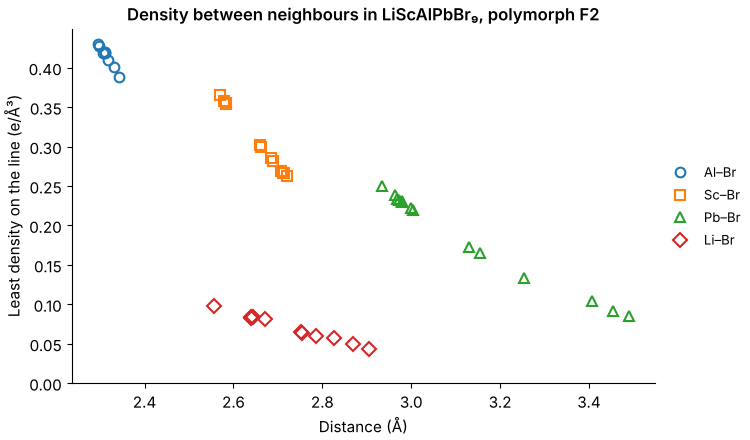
The least electron density on the straight line between each pair of neighbours, against their distance.

This is the density in e/Å³ along the densest contact of each pair of elements, against the share of the way from the first atom to the second.

| Share | Al–Br, 2.30 Å | Sc–Br, 2.57 Å | Pb–Br, 2.93 Å | Li–Br, 2.56 Å |
| --- | --- | --- | --- | --- |
| 0.15 | 12.3 | 7.9 | 20 | 1.66 |
| 0.20 | 3.77 | 5.15 | 8.09 | 0.511 |
| 0.25 | 1.24 | 2.7 | 3.14 | 0.184 |
| 0.30 | 0.569 | 1.29 | 1.31 | 0.103 |
| 0.35 | 0.433 | 0.652 | 0.627 | 0.103 |
| 0.40 | 0.453 | 0.414 | 0.361 | 0.134 |
| 0.45 | 0.525 | 0.365 | 0.263 | 0.192 |
| 0.50 | 0.634 | 0.411 | 0.254 | 0.281 |
| 0.55 | 0.786 | 0.522 | 0.306 | 0.416 |
| 0.60 | 0.988 | 0.705 | 0.421 | 0.62 |
| 0.65 | 1.26 | 0.967 | 0.623 | 0.908 |
| 0.70 | 1.68 | 1.33 | 0.934 | 1.31 |
| 0.75 | 2.82 | 1.99 | 1.41 | 2.03 |
| 0.80 | 7.79 | 4.51 | 2.6 | 4.66 |
| 0.85 | 30.3 | 18.4 | 9.66 | 18.9 |

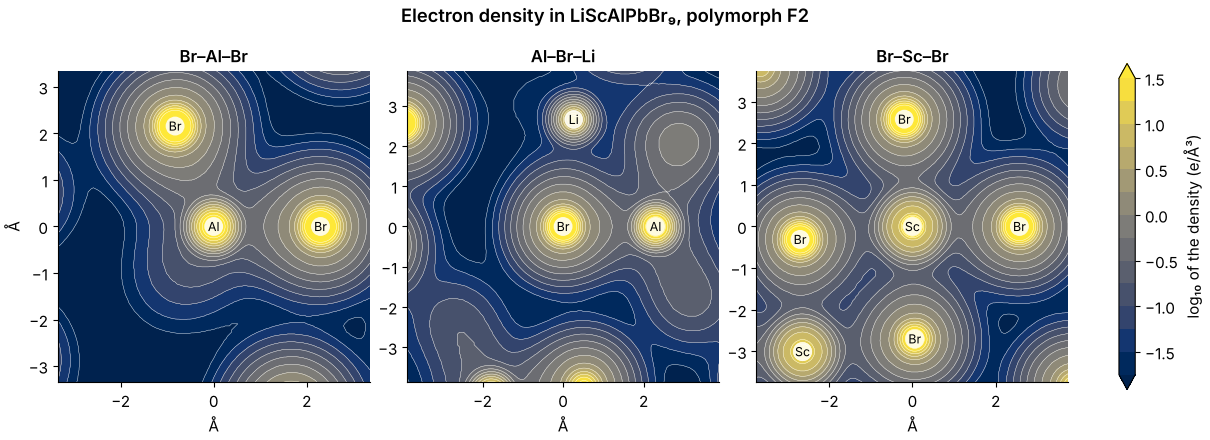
The density of all electrons in planes through Br–Al–Br, Al–Br–Li and Br–Sc–Br, with contours a quarter of a decade apart. Atoms within 0.35 Å of a plane are labelled.

The electron localisation function, ELF, is near 1 where electrons pair, 0.5 in a uniform gas, and near 0 between closed shells. It was found from the smooth valence orbitals on a grid of 42×48×100 points, so it is only qualitative near a nucleus, and means nothing inside the cores. These are its values along the same lines.

| Share | Al–Br | Sc–Br | Pb–Br | Li–Br |
| --- | --- | --- | --- | --- |
| 0.25 | 0.53 | 0.84 | 0.23 | 0.03 |
| 0.30 | 0.72 | 0.66 | 0.36 | 0.00 |
| 0.35 | 0.81 | 0.34 | 0.37 | 0.08 |
| 0.40 | 0.85 | 0.17 | 0.25 | 0.37 |
| 0.45 | 0.86 | 0.24 | 0.20 | 0.72 |
| 0.50 | 0.87 | 0.52 | 0.30 | 0.85 |
| 0.55 | 0.87 | 0.76 | 0.53 | 0.88 |
| 0.60 | 0.86 | 0.84 | 0.74 | 0.90 |
| 0.65 | 0.85 | 0.87 | 0.83 | 0.90 |
| 0.70 | 0.81 | 0.86 | 0.86 | 0.90 |
| 0.75 | 0.75 | 0.83 | 0.86 | 0.87 |

| Pair | Mean ELF where the density is least |
| --- | --- |
| Al–Br | 0.83 |
| Sc–Br | 0.20 |
| Pb–Br | 0.18 |
| Li–Br | 0.02 |

Only the outer shell of Al counts in this ELF, which raises it beside that element even where a bond is ionic. A high value there doesn't show covalent bonding.

Its maxima above 0.6 that lie over 0.45 Å from every nucleus mark bonding pairs, lone pairs, or the closed outer shell of an anion or a cation. One this close to a heavy atom can lie inside its core. In a void with almost no density the function is unreliable. Those over 0.5 Å beyond the nearest atom's covalent radius aren't listed. This is the highest beside each site.

| Nearest site | ELF | Fractional position | Distance (Å) | Next nearest | Its distance (Å) |
| --- | --- | --- | --- | --- | --- |
| Br15 | 0.91 | 0.000 0.938 0.450 | 0.80 | Al2 | 2.71 |
| Br6 | 0.91 | 0.071 0.354 0.500 | 0.81 | Al1 | 2.68 |
| Br1 | 0.91 | 0.143 0.396 0.290 | 0.83 | Al1 | 2.70 |
| Br14 | 0.91 | 0.429 0.708 0.660 | 0.85 | Al2 | 2.65 |
| Br18 | 0.91 | 0.048 0.729 0.700 | 0.80 | Al2 | 2.74 |
| Br7 | 0.91 | 0.643 0.979 0.400 | 0.82 | Al1 | 2.76 |
| Br12 | 0.91 | 0.738 0.229 0.570 | 0.85 | Al2 | 2.68 |
| Br5 | 0.91 | 0.190 0.312 0.070 | 0.80 | Br11 | 2.99 |
| Br4 | 0.91 | 0.500 0.958 0.820 | 0.83 | Sc1 | 3.13 |
| Br13 | 0.91 | 0.405 0.625 0.050 | 0.86 | Sc2 | 3.16 |
| Br9 | 0.91 | 0.762 0.458 0.400 | 0.81 | Al1 | 2.80 |
| Br16 | 0.91 | 0.000 0.812 0.920 | 0.87 | Br10 | 2.96 |
| Br8 | 0.91 | 0.786 0.500 0.940 | 0.79 | Sc1 | 3.14 |
| Br17 | 0.91 | 0.690 0.188 0.170 | 0.87 | Br11 | 3.18 |
| Br11 | 0.91 | 0.857 0.542 0.100 | 0.82 | Sc2 | 2.99 |
| Br2 | 0.91 | 0.119 0.104 0.720 | 0.83 | Br18 | 2.98 |
| Br10 | 0.90 | 0.333 0.604 0.890 | 0.82 | Sc1 | 3.04 |
| Br3 | 0.90 | 0.095 0.042 0.260 | 0.85 | Br1 | 2.89 |
| Sc1 | 0.88 | 0.119 0.167 0.900 | 0.54 | Br16 | 2.18 |
| Sc2 | 0.88 | 0.048 0.896 0.070 | 0.54 | Br16 | 2.19 |

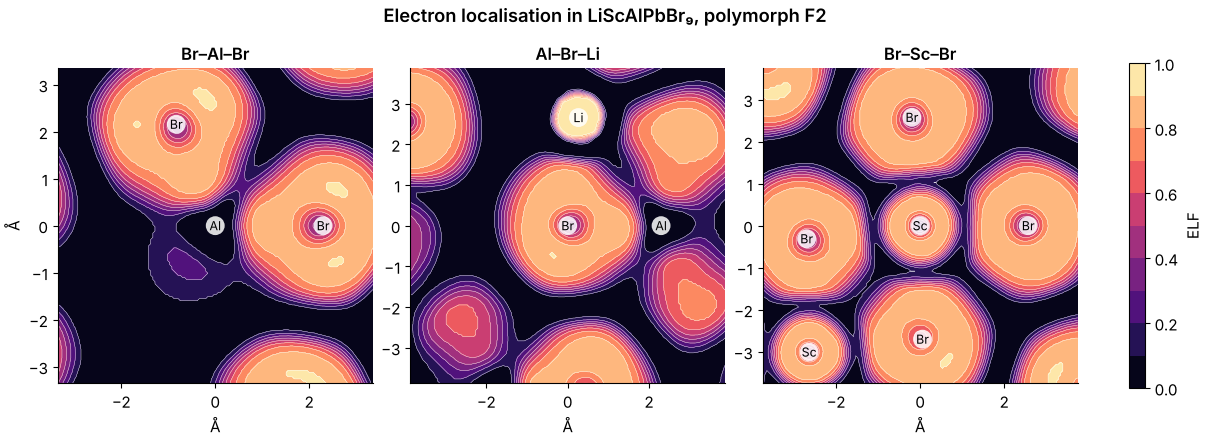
The electron localisation function of the valence electrons in planes through Br–Al–Br, Al–Br–Li and Br–Sc–Br. Atoms within 0.35 Å of a plane are labelled, and values inside their cores mean nothing. Any specks or ragged edges where the density is low are numerical noise.

VASP averages an electron's electrostatic energy in the smooth density over a small sphere round each nucleus. Between atoms of one element, a lower energy tends to bind the core electrons more tightly. It isn't a core level, which also feels exchange and correlation, and the true shape of the atom's own shells inside its sphere. So calculated core levels can split by more or less. These are VASP's values in eV, with the atoms in order of atomic number.

```
 average (electrostatic) potential at core
       1 -45.2851       2 -44.8526       3 -82.9891       4 -82.9780       5-107.6945
       6-107.7181       7 -69.2576       8 -68.8485       9 -68.8410      10 -69.0844
      11 -69.1731      12 -69.0996      13 -69.3996      14 -69.0837      15 -69.3575
      16 -68.7760      17 -68.8327      18 -69.1139      19 -69.1279      20 -69.4134
      21 -69.1390      22 -69.1696      23 -69.0952      24 -69.2574      25 -60.5972
      26 -60.5769
```

| Site | Energy at the core (eV) | Below the element's mean (eV) | Madelung potential of the Bader charges (V) | Of the nominal charges (V) |
| --- | --- | --- | --- | --- |
| Li1 | -45.285 | +0.22 | -6.83 | -7.78 |
| Li2 | -44.853 | -0.22 | -7.21 | -8.88 |
| Sc1 | -107.695 | -0.01 | -13.45 | -21.06 |
| Sc2 | -107.718 | +0.01 | -13.40 | -20.96 |
| Al1 | -82.989 | +0.01 | -16.56 | -21.59 |
| Al2 | -82.978 | -0.01 | -17.00 | -22.13 |
| Pb1 | -60.597 | +0.01 | -7.88 | -12.79 |
| Pb2 | -60.577 | -0.01 | -8.33 | -13.30 |
| Br1 | -69.258 | +0.14 | +7.26 | +9.90 |
| Br2 | -68.849 | -0.27 | +5.24 | +8.84 |
| Br3 | -68.841 | -0.27 | +5.29 | +8.94 |
| Br4 | -69.084 | -0.03 | +6.35 | +9.33 |
| Br5 | -69.173 | +0.06 | +6.94 | +9.92 |
| Br6 | -69.100 | -0.02 | +8.40 | +10.47 |
| Br7 | -69.400 | +0.28 | +8.61 | +11.11 |
| Br8 | -69.084 | -0.03 | +5.62 | +8.40 |
| Br9 | -69.358 | +0.24 | +8.27 | +10.75 |
| Br10 | -68.776 | -0.34 | +4.51 | +7.66 |
| Br11 | -68.833 | -0.28 | +4.62 | +7.88 |
| Br12 | -69.114 | 0.00 | +7.73 | +10.41 |
| Br13 | -69.128 | +0.01 | +5.55 | +8.45 |
| Br14 | -69.413 | +0.30 | +8.53 | +10.75 |
| Br15 | -69.139 | +0.02 | +8.44 | +10.45 |
| Br16 | -69.170 | +0.05 | +6.93 | +9.90 |
| Br17 | -69.095 | -0.02 | +6.39 | +9.44 |
| Br18 | -69.257 | +0.14 | +7.18 | +9.69 |

The Madelung potentials are Ewald sums over point charges at the other nuclei. A higher one binds electrons more tightly, but it leaves out the atom's own charge and the shapes of its neighbours, so it need not follow small shifts. Their energy, E = ½ Σ qV, is -4.77 eV per atom with the Bader charges and -9.58 with the nominal ones.

## Thermal expansion and heat capacity of polymorph F2

The phonons here are calculated in the learned interatomic potential that was used for the structure search.

A harmonic crystal doesn't expand. A real one does because its frequencies change with strain, so that straining it can lower the phonons' free energy at the cost of some elastic energy. Two routes are taken. The first expands to first order about the static structure, which gives every direction. The second finds the least of the free energy over several volumes, which also gives the bulk modulus against temperature, but it keeps the static shape of the cell at each volume. Neither includes the change of frequency that the phonons' own amplitudes bring.

Polymorph F2's values are those of ordering F2-1 (P1, 26 atoms) alone. It stands for 100% of the weight at 300 K, which is its own and that of any other orderings that weren't calculated and are assigned to it. It is periodic, so disorder among the sites isn't included.

### Polymorph F2

The ordering (P1, 26 atoms) was taken from DFT and relaxed again in the learned potential, since phonons need a structure at rest in the forces that are used. Its volume went from 30.993 to 30.581 Å³ per atom, a change of −1.3%, and the furthest that an atom moved within the cell was 0.036 Å. The conventional cell is then a = 6.810, b = 7.247 and c = 16.577 Å, with α = 83.3°, β = 78.2° and γ = 86.8°.

The force constants come from moving each of the 26 atoms of the primitive cell by ±0.02 Å along three axes, in a supercell of 208 atoms whose shortest repeat is 19.2 Å. On a mesh of 12×12×4 wave vectors, which avoids Γ, the frequencies reach 13.19 THz and average 4.11 THz. The lowest is 0.06 THz, so none is imaginary.

The mesh's modes are spread as follows, per atom of the crystal. Each mode is divided among the elements by their shares of its kinetic energy.

| Frequency (THz) | All | Li | Al | Sc | Br | Pb |
| --- | --- | --- | --- | --- | --- | --- |
| 0.00 to 0.44 | 0.0180 | 0.0001 | 0.0005 | 0.0007 | 0.0127 | 0.0040 |
| 0.44 to 0.88 | 0.1704 | 0.0010 | 0.0046 | 0.0036 | 0.1262 | 0.0351 |
| 0.88 to 1.32 | 0.2819 | 0.0017 | 0.0061 | 0.0066 | 0.2126 | 0.0549 |
| 1.32 to 1.76 | 0.2452 | 0.0019 | 0.0053 | 0.0045 | 0.1858 | 0.0477 |
| 1.76 to 2.20 | 0.2811 | 0.0023 | 0.0033 | 0.0116 | 0.2340 | 0.0299 |
| 2.20 to 2.64 | 0.2021 | 0.0018 | 0.0016 | 0.0033 | 0.1792 | 0.0162 |
| 2.64 to 3.08 | 0.2093 | 0.0029 | 0.0027 | 0.0111 | 0.1783 | 0.0144 |
| 3.08 to 3.52 | 0.3189 | 0.0051 | 0.0108 | 0.0070 | 0.2856 | 0.0105 |
| 3.52 to 3.96 | 0.2129 | 0.0057 | 0.0060 | 0.0026 | 0.1940 | 0.0045 |
| 3.96 to 4.40 | 0.2141 | 0.0060 | 0.0003 | 0.0017 | 0.1977 | 0.0084 |
| 4.40 to 4.84 | 0.0208 | 0.0103 | 0.0000 | 0.0011 | 0.0088 | 0.0006 |
| 4.84 to 5.28 | 0.0990 | 0.0160 | 0.0001 | 0.0023 | 0.0794 | 0.0012 |
| 5.28 to 5.72 | 0.0341 | 0.0272 | 0.0004 | 0.0001 | 0.0061 | 0.0002 |
| 5.72 to 6.16 | 0.0370 | 0.0275 | 0.0000 | 0.0030 | 0.0062 | 0.0003 |
| 6.16 to 6.60 | 0.1020 | 0.0250 | 0.0003 | 0.0006 | 0.0759 | 0.0002 |
| 6.60 to 7.03 | 0.0148 | 0.0112 | 0.0001 | 0.0004 | 0.0032 | 0.0001 |
| 7.03 to 7.47 | 0.0626 | 0.0059 | 0.0000 | 0.0428 | 0.0131 | 0.0008 |
| 7.47 to 7.91 | 0.0837 | 0.0039 | 0.0001 | 0.0593 | 0.0195 | 0.0009 |
| 7.91 to 8.35 | 0.0075 | 0.0005 | 0.0000 | 0.0054 | 0.0014 | 0.0001 |
| 8.35 to 8.79 | 0.0264 | 0.0011 | 0.0001 | 0.0203 | 0.0048 | 0.0002 |
| 8.79 to 9.23 | 0.0863 | 0.0385 | 0.0014 | 0.0352 | 0.0108 | 0.0003 |
| 9.23 to 9.67 | 0.0411 | 0.0306 | 0.0003 | 0.0073 | 0.0027 | 0.0002 |
| 10.99 to 11.43 | 0.0142 | 0.0005 | 0.0112 | 0.0000 | 0.0024 | 0.0000 |
| 11.43 to 11.87 | 0.0628 | 0.0015 | 0.0498 | 0.0001 | 0.0113 | 0.0001 |
| 11.87 to 12.31 | 0.0385 | 0.0006 | 0.0314 | 0.0001 | 0.0064 | 0.0000 |
| 12.31 to 12.75 | 0.0612 | 0.0008 | 0.0501 | 0.0001 | 0.0101 | 0.0001 |
| 12.75 to 13.19 | 0.0542 | 0.0011 | 0.0444 | 0.0001 | 0.0086 | 0.0000 |

#### Heat capacity and entropy

With x = hν/kT, a mode adds k·x²eˣ/(eˣ − 1)² to the heat capacity, k[x/(eˣ − 1) − ln(1 − e⁻ˣ)] to the entropy, and hν/2 + kT ln(1 − e⁻ˣ) to the free energy. These are averaged over the mesh, and given per atom. The mean square frequency is 27.11 THz², which corresponds to a Debye temperature of (h/k)·√(5⟨ν²⟩/3) = 323 K.

| T (K) | Free energy (meV) | Energy (meV) | Entropy (k) | Cv (k) | Cv (J/(g K)) |
| --- | --- | --- | --- | --- | --- |
| 0 | 25.47 | 25.47 | 0.0000 | 0.0000 | 0.0000 |
| 30 | 25.00 | 26.37 | 0.5321 | 0.8662 | 0.0931 |
| 40 | 24.41 | 27.26 | 0.8262 | 1.1841 | 0.1273 |
| 50 | 23.57 | 28.40 | 1.1194 | 1.4446 | 0.1553 |
| 75 | 20.41 | 32.04 | 1.7991 | 1.9002 | 0.2043 |
| 100 | 15.89 | 36.47 | 2.3878 | 2.1867 | 0.2351 |
| 125 | 10.18 | 41.40 | 2.8979 | 2.3802 | 0.2559 |
| 150 | 3.45 | 46.68 | 3.3446 | 2.5164 | 0.2706 |
| 200 | −12.64 | 57.93 | 4.0944 | 2.6878 | 0.2890 |
| 250 | −31.64 | 69.74 | 4.7056 | 2.7849 | 0.2995 |
| 300 | −53.05 | 81.87 | 5.2190 | 2.8440 | 0.3058 |
| 350 | −76.51 | 94.21 | 5.6604 | 2.8822 | 0.3099 |
| 400 | −101.75 | 106.69 | 6.0471 | 2.9081 | 0.3127 |
| 450 | −128.56 | 119.26 | 6.3907 | 2.9264 | 0.3147 |
| 500 | −156.77 | 131.90 | 6.6998 | 2.9398 | 0.3161 |
| 600 | −216.89 | 157.32 | 7.2375 | 2.9576 | 0.3180 |
| 700 | −281.27 | 182.86 | 7.6943 | 2.9685 | 0.3192 |
| 800 | −349.32 | 208.47 | 8.0912 | 2.9757 | 0.3200 |
| 900 | −420.59 | 234.14 | 8.4420 | 2.9807 | 0.3205 |
| 1000 | −494.71 | 259.84 | 8.7562 | 2.9843 | 0.3209 |

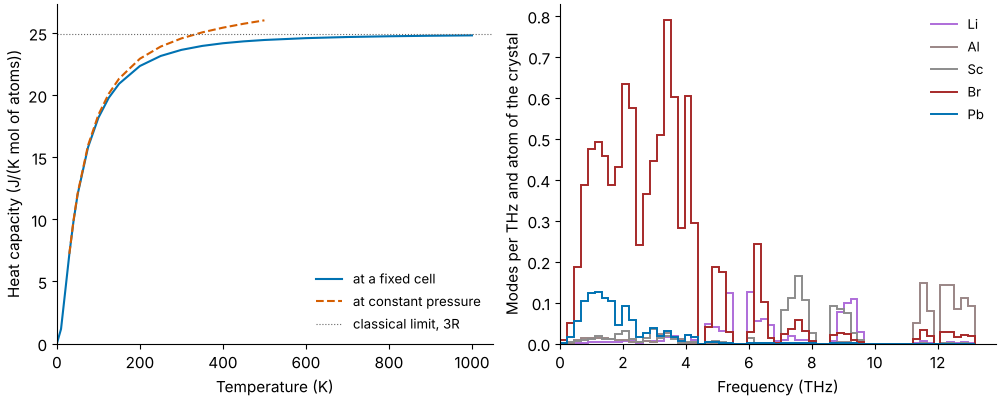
The lattice's heat capacity in F2 (left), and the density of the phonons from which it comes, divided among the elements by their shares of each mode's kinetic energy (right). The curve at constant pressure ends before the strain from warming passes 1.7% in the mean or 3% in one direction.

#### Stiffness

The cell was strained by ±0.6% in each of the six Voigt directions, with shears as engineering strains, and its atoms were relaxed each time. x, y and z are the Cartesian axes in which the conventional cell's unit vectors are a = (1.000, 0.000, 0.000), b = (0.055, 0.998, 0.000), c = (0.204, 0.106, 0.973). Stresses are in GPa, and positive in tension.

| Strain | xx | yy | zz | yz | xz | xy | Energy (meV/atom) | Largest shift (Å) |
| --- | --- | --- | --- | --- | --- | --- | --- | --- |
| +xx | 0.168 | 0.045 | 0.043 | −0.001 | 0.000 | −0.009 | 0.097 | 0.013 |
| −xx | −0.175 | −0.047 | −0.046 | 0.001 | 0.001 | 0.011 | 0.096 | 0.013 |
| +yy | 0.044 | 0.127 | 0.048 | 0.006 | 0.005 | 0.008 | 0.074 | 0.023 |
| −yy | −0.048 | −0.140 | −0.053 | −0.005 | −0.005 | −0.011 | 0.079 | 0.022 |
| +zz | 0.043 | 0.048 | 0.124 | −0.017 | −0.008 | −0.010 | 0.072 | 0.029 |
| −zz | −0.046 | −0.052 | −0.137 | 0.018 | 0.009 | 0.010 | 0.077 | 0.029 |
| +yz | −0.001 | 0.005 | −0.018 | 0.035 | 0.004 | −0.001 | 0.020 | 0.010 |
| −yz | 0.001 | −0.006 | 0.017 | −0.035 | −0.004 | 0.002 | 0.020 | 0.010 |
| +xz | −0.001 | 0.005 | −0.009 | 0.004 | 0.028 | −0.010 | 0.016 | 0.025 |
| −xz | 0.000 | −0.005 | 0.008 | −0.004 | −0.028 | 0.010 | 0.016 | 0.026 |
| +xy | −0.010 | 0.009 | −0.010 | −0.002 | −0.010 | 0.026 | 0.015 | 0.019 |
| −xy | 0.010 | −0.010 | 0.010 | 0.001 | 0.010 | −0.027 | 0.015 | 0.019 |

Each column of the stiffness is the difference between two such stresses over 0.012. So C₁₁ = (0.168 − (−0.175))/0.012 = 28.6 GPa. Making the matrix symmetric and giving it the relaxed structure's symmetry changes no entry by more than 0.1 GPa.

| C (GPa) | xx | yy | zz | yz | xz | xy |
| --- | --- | --- | --- | --- | --- | --- |
| xx | 28.6 | 7.7 | 7.4 | −0.2 | −0.1 | −1.7 |
| yy | 7.7 | 22.3 | 8.4 | 0.9 | 0.9 | 1.6 |
| zz | 7.4 | 8.4 | 21.7 | −3.0 | −1.4 | −1.7 |
| yz | −0.2 | 0.9 | −3.0 | 5.8 | 0.7 | −0.3 |
| xz | −0.1 | 0.9 | −1.4 | 0.7 | 4.7 | −1.7 |
| xy | −1.7 | 1.6 | −1.7 | −0.3 | −1.7 | 4.4 |

Its least eigenvalue is 2.0 GPa, so it resists every strain. Its inverse is the compliance S, and one over the sum of S's upper left nine entries is the static bulk modulus under even pressure, 12.8 GPa.

#### Grüneisen parameters

The force constants were calculated again in each of the twelve strained cells. A mode with eigenvector e and angular frequency ω then has γᵢ = −⟨e|∂D/∂εᵢ|e⟩/(2ω²) = −∂ln ω/∂εᵢ, where D is the dynamical matrix, and its volume parameter is the mean of γ along x, y and z. The optical modes at Γ are these. Modes within 0.005 THz share their mean. No separate long-range electric term is added to the phonons, so the splitting of longitudinal from transverse optical modes is missing at Γ and rough near it.

| Mode | THz | Mostly | γ xx | γ yy | γ zz | γ volume |
| --- | --- | --- | --- | --- | --- | --- |
| 4 | 0.57 | Br 69% | 2.28 | 1.06 | 5.61 | 2.99 |
| 5 | 0.63 | Br 82% | 5.39 | 0.83 | 2.69 | 2.97 |
| 6 | 0.77 | Br 71% | 3.18 | 1.74 | 2.82 | 2.58 |
| 7 | 0.81 | Br 85% | 1.64 | 1.86 | 1.33 | 1.61 |
| 8 | 0.87 | Br 95% | 3.48 | 1.66 | 4.58 | 3.24 |
| 9 | 0.94 | Br 73% | 2.91 | 0.98 | 3.10 | 2.33 |
| 10 | 1.10 | Br 79% | 3.19 | 2.25 | 4.25 | 3.23 |
| 11 | 1.15 | Br 80% | 2.54 | 3.16 | 4.13 | 3.28 |
| 12 | 1.25 | Br 68% | 1.65 | 1.20 | 4.35 | 2.40 |
| 13 | 1.34 | Br 80% | 2.48 | 2.01 | 2.31 | 2.27 |
| 14 | 1.41 | Br 79% | 1.93 | 2.45 | 1.13 | 1.84 |
| 15 | 1.46 | Br 72% | 1.56 | 1.55 | 2.89 | 2.00 |
| 16 | 1.53 | Br 81% | 1.43 | 2.21 | 1.56 | 1.74 |
| 17 | 1.55 | Br 77% | 1.53 | 2.57 | 1.36 | 1.82 |
| 18 | 1.74 | Br 59% | 1.02 | 0.65 | 1.33 | 1.00 |
| 19 | 1.76 | Br 76% | 1.22 | 0.83 | 1.66 | 1.24 |
| 20 | 1.88 | Br 86% | 1.44 | 1.36 | 1.52 | 1.44 |
| 21 | 1.92 | Br 73% | 1.25 | 1.39 | 2.10 | 1.58 |
| 22 | 2.00 | Br 77% | 1.60 | 0.98 | 1.55 | 1.38 |
| 23 | 2.01 | Br 65% | 1.53 | 0.71 | 0.86 | 1.03 |
| 24 | 2.06 | Br 86% | 1.62 | 0.96 | 1.20 | 1.26 |
| 25 | 2.14 | Br 79% | 1.31 | 1.12 | 1.39 | 1.27 |
| 26 | 2.17 | Br 87% | 1.55 | 1.03 | 1.31 | 1.30 |
| 27 | 2.23 | Br 93% | 2.00 | 1.02 | 1.38 | 1.47 |
| 28 | 2.25 | Br 90% | 1.38 | 1.71 | 1.25 | 1.45 |
| 29 | 2.33 | Br 87% | 1.47 | 0.77 | 0.37 | 0.87 |
| 30 | 2.37 | Br 84% | 0.94 | 0.87 | 1.07 | 0.96 |
| 31 | 2.51 | Br 91% | 1.22 | 1.79 | 1.15 | 1.38 |
| 32 | 2.75 | Br 89% | 0.95 | 0.64 | 0.90 | 0.83 |
| 33 | 2.78 | Br 92% | 0.79 | 1.12 | 0.95 | 0.95 |
| 34 | 2.92 | Br 85% | 0.97 | 0.58 | 0.92 | 0.82 |
| 35 | 2.95 | Br 89% | 0.90 | 0.64 | 0.33 | 0.62 |
| 36 | 3.04 | Br 83% | 1.01 | 0.44 | 0.45 | 0.63 |
| 37 | 3.10 | Br 85% | 1.17 | 0.97 | 0.64 | 0.92 |
| 38 | 3.19 | Br 93% | 0.85 | 0.39 | 0.45 | 0.56 |
| 39 | 3.21 | Br 89% | 0.26 | 0.54 | 0.53 | 0.44 |
| 40 | 3.27 | Br 92% | 0.43 | 0.52 | 0.51 | 0.49 |
| 41 | 3.30 | Br 89% | 0.64 | 0.60 | 0.52 | 0.59 |
| 42 | 3.34 | Br 89% | 0.94 | 0.52 | 0.33 | 0.60 |
| 43 | 3.38 | Br 91% | 0.73 | 0.52 | 0.33 | 0.53 |
| 44 | 3.42 | Br 88% | 0.44 | 0.52 | 0.44 | 0.47 |
| 45 | 3.48 | Br 91% | 0.64 | 0.40 | 0.46 | 0.50 |
| 46 | 3.52 | Br 93% | 0.25 | 0.71 | 0.44 | 0.47 |
| 47 | 3.61 | Br 90% | 0.71 | 0.36 | 0.90 | 0.66 |
| 48 | 3.64 | Br 92% | 0.52 | 0.44 | 0.51 | 0.49 |
| 49 | 3.68 | Br 94% | 0.82 | 0.44 | 0.43 | 0.56 |
| 50 | 3.82 | Br 92% | 0.50 | 0.48 | 0.23 | 0.40 |
| 51 | 3.90 | Br 89% | 1.70 | 0.21 | 0.47 | 0.79 |
| 52 | 4.00 | Br 97% | 0.26 | 0.33 | 0.56 | 0.38 |
| 53 | 4.07 | Br 94% | 1.00 | 0.35 | 0.38 | 0.58 |
| 54 | 4.16 | Br 95% | 1.68 | 0.62 | 0.55 | 0.95 |
| 55 | 4.19 | Br 89% | 1.91 | 0.88 | 0.64 | 1.14 |
| 56 | 4.34 | Br 86% | 0.26 | 0.41 | 0.53 | 0.40 |
| 57 | 4.73 | Li 54% | 2.04 | −0.20 | 0.71 | 0.85 |
| 58 | 5.06 | Br 98% | 0.59 | 0.36 | 0.38 | 0.44 |
| 59 | 5.18 | Br 75% | 0.65 | 1.13 | 0.65 | 0.81 |
| 60 | 5.23 | Li 69% | 1.06 | 3.90 | 1.77 | 2.24 |
| 61 | 6.03 | Li 74% | 6.43 | 1.61 | 0.42 | 2.82 |
| 62 | 6.14 | Li 55% | 2.16 | −1.33 | 0.04 | 0.29 |
| 63 | 6.39 | Br 98% | 0.26 | 0.28 | 0.17 | 0.23 |
| 64 | 6.48 | Br 65% | 1.45 | −0.75 | 0.19 | 0.30 |
| 65 | 7.22 | Sc 78% | 1.01 | 0.11 | 0.24 | 0.45 |
| 66 | 7.37 | Sc 61% | 1.28 | 0.06 | 0.47 | 0.60 |
| 67 | 7.54 | Sc 71% | 0.50 | 0.21 | 0.39 | 0.37 |
| 68 | 7.74 | Sc 71% | 0.25 | 0.34 | 0.20 | 0.26 |
| 69 | 8.69 | Sc 78% | 0.13 | 0.38 | 0.30 | 0.27 |
| 70 | 8.79 | Sc 65% | 0.50 | 0.35 | 0.39 | 0.41 |
| 71 | 8.94 | Li 80% | 1.48 | 0.40 | 0.77 | 0.88 |
| 72 | 9.41 | Li 79% | 0.30 | 0.14 | 1.12 | 0.52 |
| 73 | 11.34 | Al 79% | 0.06 | 0.35 | −0.15 | 0.09 |
| 74 | 11.59 | Al 79% | −0.10 | 0.73 | 0.05 | 0.23 |
| 75 | 12.25 | Al 82% | 0.16 | −0.03 | 0.02 | 0.05 |
| 76 | 12.45 | Al 81% | 0.07 | 0.23 | 0.31 | 0.20 |
| 77 | 12.73 | Al 82% | 0.29 | 0.12 | 0.18 | 0.20 |
| 78 | 12.99 | Al 81% | 0.15 | 0.27 | 0.15 | 0.19 |

Over the whole mesh, with the branches numbered by frequency at each wave vector:

| Branch | Range (THz) | Mean γ | Its standard deviation | Heat capacity at 300 K (k) | Mostly |
| --- | --- | --- | --- | --- | --- |
| 1 | 0.06 to 0.74 | 3.29 | 1.08 | 0.992 | Br 71% |
| 2 | 0.15 to 0.82 | 2.69 | 0.46 | 0.999 | Br 75% |
| 3 | 0.20 to 0.86 | 2.70 | 0.47 | 0.999 | Br 72% |
| 4 | 0.47 to 0.92 | 2.69 | 0.47 | 0.999 | Br 74% |
| 5 | 0.57 to 0.97 | 2.86 | 0.41 | 0.998 | Br 75% |
| 6 | 0.75 to 1.03 | 2.65 | 0.50 | 0.998 | Br 76% |
| 7 | 0.80 to 1.12 | 2.37 | 0.33 | 0.998 | Br 77% |
| 8 | 0.86 to 1.16 | 2.28 | 0.35 | 0.998 | Br 77% |
| 9 | 0.92 to 1.21 | 2.29 | 0.47 | 0.997 | Br 75% |
| 10 | 1.00 to 1.26 | 2.37 | 0.50 | 0.997 | Br 75% |
| 11 | 1.11 to 1.31 | 2.14 | 0.40 | 0.997 | Br 74% |
| 12 | 1.18 to 1.34 | 2.14 | 0.40 | 0.997 | Br 74% |
| 13 | 1.27 to 1.43 | 2.05 | 0.40 | 0.996 | Br 77% |
| 14 | 1.35 to 1.49 | 2.14 | 0.35 | 0.996 | Br 79% |
| 15 | 1.41 to 1.52 | 1.86 | 0.27 | 0.995 | Br 75% |
| 16 | 1.48 to 1.58 | 1.84 | 0.29 | 0.995 | Br 79% |
| 17 | 1.53 to 1.67 | 1.74 | 0.22 | 0.995 | Br 76% |
| 18 | 1.63 to 1.75 | 1.39 | 0.31 | 0.994 | Br 70% |
| 19 | 1.69 to 1.85 | 1.71 | 0.29 | 0.993 | Br 82% |
| 20 | 1.72 to 1.92 | 1.65 | 0.23 | 0.993 | Br 84% |
| 21 | 1.79 to 1.94 | 1.63 | 0.32 | 0.993 | Br 85% |
| 22 | 1.89 to 2.02 | 1.19 | 0.16 | 0.992 | Br 82% |
| 23 | 1.99 to 2.07 | 1.20 | 0.14 | 0.991 | Br 79% |
| 24 | 2.04 to 2.10 | 1.23 | 0.11 | 0.991 | Br 82% |
| 25 | 2.09 to 2.18 | 1.21 | 0.11 | 0.990 | Br 83% |
| 26 | 2.14 to 2.22 | 1.27 | 0.10 | 0.990 | Br 87% |
| 27 | 2.19 to 2.27 | 1.22 | 0.13 | 0.989 | Br 89% |
| 28 | 2.23 to 2.32 | 1.13 | 0.16 | 0.989 | Br 90% |
| 29 | 2.28 to 2.37 | 1.09 | 0.12 | 0.989 | Br 86% |
| 30 | 2.35 to 2.48 | 1.05 | 0.08 | 0.988 | Br 88% |
| 31 | 2.47 to 2.53 | 1.17 | 0.15 | 0.987 | Br 91% |
| 32 | 2.58 to 2.80 | 0.87 | 0.07 | 0.985 | Br 88% |
| 33 | 2.67 to 2.91 | 0.86 | 0.09 | 0.984 | Br 87% |
| 34 | 2.76 to 2.95 | 0.80 | 0.07 | 0.983 | Br 85% |
| 35 | 2.82 to 3.00 | 0.79 | 0.08 | 0.982 | Br 86% |
| 36 | 2.92 to 3.05 | 0.64 | 0.10 | 0.981 | Br 82% |
| 37 | 3.02 to 3.11 | 0.72 | 0.14 | 0.980 | Br 82% |
| 38 | 3.14 to 3.20 | 0.47 | 0.09 | 0.979 | Br 89% |
| 39 | 3.19 to 3.27 | 0.57 | 0.07 | 0.978 | Br 91% |
| 40 | 3.24 to 3.35 | 0.54 | 0.06 | 0.977 | Br 91% |
| 41 | 3.28 to 3.39 | 0.58 | 0.07 | 0.977 | Br 90% |
| 42 | 3.33 to 3.43 | 0.55 | 0.06 | 0.976 | Br 89% |
| 43 | 3.37 to 3.47 | 0.57 | 0.07 | 0.976 | Br 88% |
| 44 | 3.42 to 3.49 | 0.47 | 0.11 | 0.975 | Br 90% |
| 45 | 3.47 to 3.54 | 0.52 | 0.15 | 0.974 | Br 91% |
| 46 | 3.50 to 3.60 | 0.58 | 0.09 | 0.973 | Br 91% |
| 47 | 3.56 to 3.65 | 0.62 | 0.08 | 0.973 | Br 90% |
| 48 | 3.61 to 3.70 | 0.56 | 0.09 | 0.972 | Br 91% |
| 49 | 3.65 to 3.78 | 0.60 | 0.08 | 0.971 | Br 92% |
| 50 | 3.77 to 3.83 | 0.42 | 0.06 | 0.970 | Br 91% |
| 51 | 3.90 to 4.04 | 0.68 | 0.13 | 0.967 | Br 93% |
| 52 | 3.99 to 4.06 | 0.60 | 0.16 | 0.966 | Br 93% |
| 53 | 4.04 to 4.15 | 0.54 | 0.07 | 0.965 | Br 93% |
| 54 | 4.09 to 4.19 | 0.77 | 0.10 | 0.964 | Br 92% |
| 55 | 4.14 to 4.26 | 0.73 | 0.17 | 0.963 | Br 90% |
| 56 | 4.26 to 4.39 | 0.52 | 0.08 | 0.961 | Br 93% |
| 57 | 4.74 to 4.91 | 0.73 | 0.07 | 0.952 | Li 46% |
| 58 | 5.02 to 5.07 | 0.43 | 0.02 | 0.948 | Br 93% |
| 59 | 5.18 to 5.23 | 0.45 | 0.11 | 0.944 | Br 88% |
| 60 | 5.24 to 5.44 | 2.38 | 0.17 | 0.941 | Li 80% |
| 61 | 5.94 to 6.19 | 2.76 | 0.21 | 0.926 | Li 74% |
| 62 | 6.14 to 6.27 | 0.33 | 0.11 | 0.921 | Br 73% |
| 63 | 6.32 to 6.39 | 0.24 | 0.01 | 0.918 | Br 96% |
| 64 | 6.46 to 6.87 | 0.36 | 0.06 | 0.912 | Li 61% |
| 65 | 7.10 to 7.40 | 0.53 | 0.04 | 0.896 | Sc 68% |
| 66 | 7.38 to 7.53 | 0.40 | 0.07 | 0.889 | Sc 68% |
| 67 | 7.54 to 7.71 | 0.32 | 0.07 | 0.885 | Sc 70% |
| 68 | 7.71 to 8.08 | 0.38 | 0.07 | 0.879 | Sc 72% |
| 69 | 8.59 to 8.93 | 0.25 | 0.04 | 0.852 | Sc 76% |
| 70 | 8.79 to 9.07 | 0.63 | 0.17 | 0.845 | Li 44% |
| 71 | 8.95 to 9.33 | 0.67 | 0.15 | 0.840 | Li 59% |
| 72 | 9.28 to 9.56 | 0.50 | 0.03 | 0.831 | Li 75% |
| 73 | 11.34 to 11.58 | 0.11 | 0.02 | 0.761 | Al 79% |
| 74 | 11.56 to 11.78 | 0.26 | 0.04 | 0.754 | Al 80% |
| 75 | 12.16 to 12.29 | 0.11 | 0.02 | 0.734 | Al 82% |
| 76 | 12.34 to 12.48 | 0.13 | 0.03 | 0.727 | Al 81% |
| 77 | 12.61 to 12.97 | 0.17 | 0.03 | 0.715 | Al 82% |
| 78 | 12.83 to 13.19 | 0.18 | 0.02 | 0.706 | Al 82% |

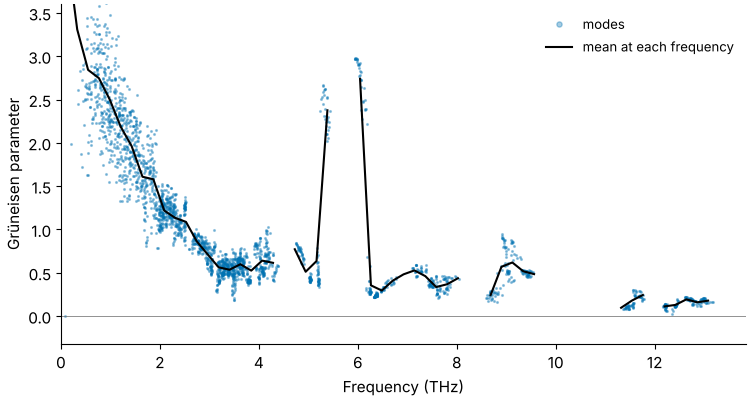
The volume Grüneisen parameters of 2,500 modes of F2 picked at random from the mesh, of which 12 lie outside the plot. A positive one softens as the crystal swells. Modes with a negative one hold 0.0% of the heat capacity at 300 K.

#### Expansion to first order

Warming at a fixed cell builds up a thermal pressure, positive in compression, whose slope with temperature is Σ c·γᵢ/V over the modes, where c is a mode's heat capacity. Letting the cell yield turns that into α = S·Σ c·γ/V. At 300 K, Cv = 2.8440 k per atom and V = 30.581 Å³ per atom, so Cv/V = 1.2840 MPa/K.

| Direction | γ, weighted by heat capacity | Thermal pressure's slope (MPa/K) | α (10⁻⁶/K) |
| --- | --- | --- | --- |
| xx | 1.282 | 1.646 | 41.74 |
| yy | 1.014 | 1.302 | 22.23 |
| zz | 1.119 | 1.436 | 47.83 |
| yz | −0.098 | −0.126 | 0.28 |
| xz | −0.027 | −0.035 | 18.88 |
| xy | 0.028 | 0.036 | 42.03 |

The first three add up to a volume coefficient of 111.8×10⁻⁶/K, and the shears are engineering strains. The tensor's principal values are 8.2, 43.2, 60.5×10⁻⁶/K. Zero-point motion alone swells the static cell by 0.67% in volume. The heat capacity at constant pressure adds T·V·α·C·α, which is 0.1111 k per atom at 300 K.

| T (K) | γ = αBV/Cv | α along a (10⁻⁶/K) | along b | along c | α volume | Volume over the static one (%) | Cp (J/(K mol of atoms)) |
| --- | --- | --- | --- | --- | --- | --- | --- |
| 30 | 1.876 | 16.11 | 12.39 | 34.13 | 57.13 | 0.752 | 7.226 |
| 40 | 1.668 | 20.55 | 15.51 | 39.55 | 69.43 | 0.815 | 9.892 |
| 50 | 1.539 | 24.15 | 17.59 | 42.99 | 78.17 | 0.889 | 12.086 |
| 75 | 1.370 | 30.59 | 20.50 | 47.37 | 91.54 | 1.103 | 15.953 |
| 100 | 1.285 | 34.51 | 21.92 | 49.29 | 98.80 | 1.342 | 18.421 |
| 125 | 1.233 | 36.95 | 22.76 | 50.31 | 103.15 | 1.595 | 20.117 |
| 150 | 1.198 | 38.52 | 23.31 | 50.90 | 105.94 | 1.857 | 21.337 |
| 200 | 1.155 | 40.30 | 23.99 | 51.52 | 109.16 | 2.395 | 22.934 |
| 250 | 1.132 | 41.22 | 24.38 | 51.81 | 110.83 | 2.946 | 23.911 |
| 300 | 1.118 | 41.74 | 24.62 | 51.97 | 111.81 | 3.503 | 24.570 |
| 350 | 1.110 | 42.07 | 24.77 | 52.06 | 112.42 | 4.063 | 25.053 |
| 400 | 1.104 | 42.28 | 24.88 | 52.13 | 112.83 | 4.626 | 25.433 |
| 450 | 1.100 | 42.43 | 24.95 | 52.17 | 113.12 | 5.191 | 25.750 |
| 500 | 1.097 | 42.54 | 25.00 | 52.20 | 113.32 | 5.758 | 26.024 |

Under 30 K the mesh is too coarse for the few modes that count. By 600 K the strain from warming has passed 1.7% in the mean or 3% in one direction, and a theory of first order gives no value.

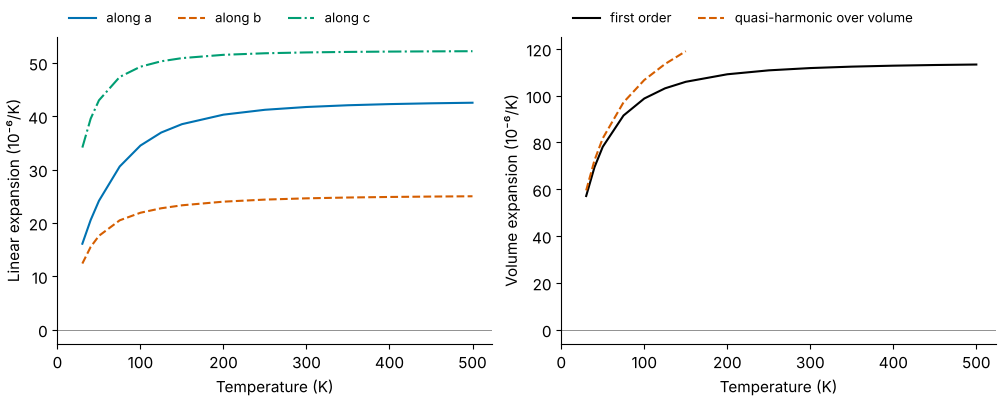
The coefficients of thermal expansion of F2, along the conventional cell's axes to first order (left) and of its volume (right). The first-order curves end before the strain from warming passes 1.7% in the mean or 3% in one direction. The quasi-harmonic curve ends where its least free energy leaves the volumes in the fit, or at 1,000 K.

#### The quasi-harmonic approximation over volume

At each of these volumes the cell's shape and the atoms were relaxed in the static potential, and the phonons were calculated again. Energies are in meV per atom, the static one being measured from the static minimum.

| Change (%) | Volume (Å³/atom) | Static energy | Static pressure (GPa) | Lowest mode (THz) | Mean (THz) | Phonons' free energy at 0 K | 300 K | 600 K | 900 K | In the fit |
| --- | --- | --- | --- | --- | --- | --- | --- | --- | --- | --- |
| −3.5 | 29.511 | 1.69 | 0.536 | 0.09 | 4.210 | 26.12 | −50.01 | −210.92 | −411.68 | yes |
| −2.0 | 29.970 | 0.52 | 0.285 | 0.08 | 4.164 | 25.83 | −51.31 | −213.47 | −415.48 | yes |
| −1.0 | 30.275 | 0.12 | 0.135 | 0.07 | 4.134 | 25.65 | −52.18 | −215.19 | −418.05 | yes |
| 0.0 | 30.581 | 0.00 | 0.000 | 0.06 | 4.106 | 25.47 | −53.05 | −216.89 | −420.59 | yes |
| 1.0 | 30.887 | 0.12 | −0.121 | 0.05 | 4.081 | 25.31 | −53.90 | −218.56 | −423.08 | yes |
| 2.0 | 31.193 | 0.45 | −0.229 | 0.04 | 4.059 | 25.18 | −54.69 | −220.12 | −425.43 | yes |
| 3.5 | 31.652 | 1.31 | −0.364 | 0.02i | 4.029 | 25.00 | −55.82 | −222.34 | −428.73 | no |
| 5.0 | 32.110 | 2.51 | −0.472 | 0.09i | 4.006 | 24.85 | −56.87 | −224.41 | −431.81 | no |
| 7.0 | 32.722 | 4.51 | −0.567 | 0.10i | 3.997 | 24.80 | −57.73 | −226.12 | −434.38 | no |
| 9.5 | 33.487 | 7.46 | −0.657 | 0.13i | 3.980 | 24.69 | −58.68 | −227.95 | −437.08 | no |

Modes that are imaginary or under 0.1 THz are left out of the sums, and take their entropy with them. So the fit uses the longest run of volumes round the static one in which a real lowest mode keeps a third of its frequency, the share that is left out changes by under 0.05%, the cell relaxed, and the results lie on smooth curves.

The static energy is fitted by a third-order Birch–Murnaghan curve, which gives the calculated pressures within 0.01 GPa, and the phonons' free energy by a parabola, which misses it at 300 K by at most 0.018 meV per atom. Their sum F is least at the equilibrium volume. There B = V·∂²F/∂V², α = (∂s/∂V)/B with s the entropy, and Cp = Cv + T·V·B·α².

| T (K) | Volume (Å³/atom) | B (GPa) | α volume (10⁻⁶/K) | The same to first order | Cp (J/(K mol of atoms)) |
| --- | --- | --- | --- | --- | --- |
| 0 | 30.7829 | 12.6 | 0.0 | 0.0 | 0.000 |
| 50 | 30.8532 | 12.3 | 81.8 | 78.2 | 12.161 |
| 75 | 30.9230 | 12.0 | 97.2 | 91.5 | 16.026 |
| 100 | 31.0020 | 11.7 | 106.7 | 98.8 | 18.494 |
| 125 | 31.0874 | 11.4 | 113.5 | 103.1 | 20.193 |
| 150 | 31.1782 | 11.1 | 119.0 | 105.9 | 21.420 |

By 200 K the least free energy has left the volumes in the fit, and no value is given.

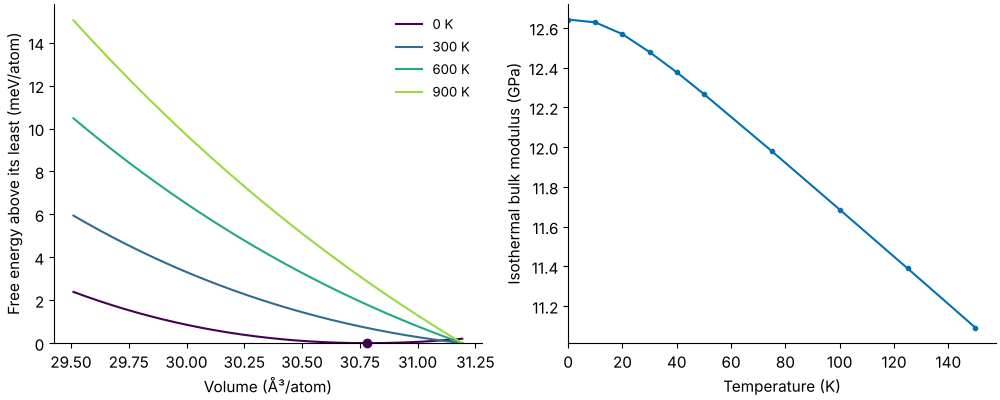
The fitted quasi-harmonic free energy of F2 against volume, each curve measured from its own lowest value, with a dot on each minimum that lies inside the range (left). The bulk modulus is the curvature at the minimum (right).

#### Error bars

The first-order calculation was repeated with a supercell of 104 atoms, a mesh of 8×8×4 and strains of ±1.0%. Its lowest mode is 0.50i THz. At 300 K the two runs give the following.

| Run | α along a (10⁻⁶/K) | along b | along c | α volume | γ = αBV/Cv | Static B (GPa) | Cp (J/(K mol of atoms)) | Entropy (J/(K mol of atoms)) |
| --- | --- | --- | --- | --- | --- | --- | --- | --- |
| Main | 41.74 | 24.62 | 51.97 | 111.81 | 1.12 | 12.84 | 24.57 | 43.39 |
| Repeated | 42.53 | 22.17 | 57.92 | 113.10 | 1.13 | 12.85 | 24.54 | 43.21 |

The route over volume ends at 150 K, so the two theories' difference there is carried to 300 K in proportion to the temperature.

The potential was tested against r²SCAN+rVV10 in a cell of 26 atoms of F2, at rest and with every atom moved at random by about 0.06 Å along each axis, one way and then the opposite way. The part of the forces that changes sign is harmonic, and the part that keeps its sign is anharmonic.

| Part | DFT's rms force (eV/Å) | The potential's over DFT's, by least squares | Rms miss |
| --- | --- | --- | --- |
| Harmonic | 0.3861 | 1.01 | 4% |
| Anharmonic | 0.0811 | 1.02 | 4% |

Scaling each set of constants to match DFT gives a further row. The expansion goes as the cubic constants over the square of the harmonic ones, γ as their plain ratio, B as the harmonic ones, and the entropy as −1.5R times their logarithm.

| Value | Source | Arithmetic | Change |
| --- | --- | --- | --- |
| Volume expansion, first order (10⁻⁶/K) | supercell, mesh and strain | 113.10 − 111.81 | 1.29 |
| Volume expansion, first order (10⁻⁶/K) | the two theories | (119.02 − 105.94) × 300/150 | 26.16 |
| Volume expansion, first order (10⁻⁶/K) | the potential against DFT | 111.81 × (1.01²/1.02 − 1) | 0.01 |
| Grüneisen parameter, αBV/Cv | supercell, mesh and strain | 1.13 − 1.12 | 0.01 |
| Grüneisen parameter, αBV/Cv | the two theories | 26.16 × 0.0100, which is BV/Cv in 10⁶ K | 0.26 |
| Grüneisen parameter, αBV/Cv | the potential against DFT | 1.12 × (1.01/1.02 − 1) | −0.01 |
| Cp (J/(K mol of atoms)) | supercell, mesh and strain | 24.54 − 24.57 | −0.03 |
| Cp (J/(K mol of atoms)) | the expansion's bar | 2 × 26.19/111.81 × 0.92, which is Cp − Cv | 0.43 |
| Vibrational entropy (J/(K mol of atoms)) | supercell, mesh and strain | 43.21 − 43.39 | −0.18 |
| Vibrational entropy (J/(K mol of atoms)) | the potential against DFT | 1.5R × ln 1.01 | 0.12 |
| Static bulk modulus (GPa) | supercell, mesh and strain | 12.85 − 12.84 | 0.01 |
| Static bulk modulus (GPa) | the potential against DFT | 12.84 × (1/1.01 − 1) | −0.13 |

A value's bar is the root of the sum of the squares of its changes, and at least one in the last place that is printed.

### The polymorph's values

| At 300 K | Value | Error bar | The bar covers |
| --- | --- | --- | --- |
| Volume expansion, first order (10⁻⁶/K) | 111.8 | ±26.2 | supercell, mesh and strain; the two theories; the potential against DFT |
| Grüneisen parameter, αBV/Cv | 1.12 | ±0.26 | supercell, mesh and strain; the two theories; the potential against DFT |
| Cp (J/(K mol of atoms)) | 24.57 | ±0.43 | supercell, mesh and strain; the expansion's bar |
| Vibrational entropy (J/(K mol of atoms)) | 43.39 | ±0.22 | supercell, mesh and strain; the potential against DFT |
| Static bulk modulus (GPa) | 12.8 | ±0.1 | supercell, mesh and strain; the potential against DFT |
| Cp (J/(g K)) | 0.318 | ±0.006 | supercell, mesh and strain; the expansion's bar |
| Debye temperature of the hot limit, from the mean square frequency (K) | 323 | not calculated | nothing |

The linear expansion of F2 at 300 K, to first order and in 10⁻⁶/K, is:

| Run | Along a | Along b | Along c | Least principal value | Middle | Greatest |
| --- | --- | --- | --- | --- | --- | --- |
| Main | 41.7 | 24.6 | 52.0 | 8.2 | 43.2 | 60.5 |
| Repeated with other settings | 42.5 | 22.2 | 57.9 | 0.3 | 43.1 | 69.7 |

As a test, six supercells were drawn from the harmonic phonons' own distribution of displacements, with zero-point motion. This is the rms force that the harmonic constants miss in them, as a share of the whole, at the first of 100, 300 and 600 K where it passes 40%. A large share need not shift an element's mean frequency much.

| T (K) | All atoms of F2 | Li | Al | Sc | Br | Pb |
| --- | --- | --- | --- | --- | --- | --- |
| 100 | 22% | 42% | 17% | 17% | 23% | 22% |
| 600 | 51% | 81% | 38% | 33% | 51% | 53% |

No bar covers anharmonicity beyond the quasi-harmonic level or the functional's error. The test against DFT enters only as overall ratios of the forces in a fixed cell, and strains nothing, so the potential's error can be far over these bars, most of all in the bulk modulus. In F2 51% of the rms force at 600 K isn't harmonic, so its values at that temperature and above are rough. For Li in F2 42% of the rms force isn't harmonic at 100 K, so that element's motion is rough from there. No separate long-range electric term is added to the phonons, so the splitting of longitudinal from transverse optical modes is missing at Γ and rough near it. Values above room temperature assume that the phase survives.

## Thermal conductivity of the lattice of polymorph F2

The phonons here are calculated in the learned interatomic potential that was used for the structure search.

Phonons carry heat in two ways. Each mode travels as a particle until it is scattered, which gives κ = Σ c·v·v·τ/V from its heat capacity c, group velocity v and lifetime τ. Where branches lie closer together than their widths, heat also passes between them like a wave. That second part, the coherence, comes from the terms of the Green–Kubo formula that join two different branches at one wave vector, each weighted by a Lorentzian of their difference in frequency with the sum of their widths. It is negligible in simple crystals, but its share grows with temperature, and it can dominate in large or soft cells. Both need the modes' widths, and so the cubic part of the energy.

Polymorph F2's values are those of ordering F2-1 (P1, 26 atoms) alone. It stands for 100% of the weight at 300 K, which is its own and that of any other orderings that weren't calculated and are assigned to it. It is periodic, so disorder among the sites isn't included.

### Polymorph F2

The structure (26 atoms in the primitive cell) is at rest in the potential, and its harmonic constants come from a supercell of 208 atoms.

#### How anharmonic it is

Six supercells were drawn at each temperature from the harmonic phonons' own distribution of displacements, with zero-point motion and without modes under 0.3 THz. The measure is the rms of the force that the harmonic constants miss, over the rms of the whole force. Perturbation theory is taken here to be rough where that passes 0.4.

| T (K) | All atoms | Li | Al | Sc | Br | Pb |
| --- | --- | --- | --- | --- | --- | --- |
| 100 | 0.216 | 0.423 | 0.173 | 0.170 | 0.230 | 0.221 |
| 300 | 0.387 | 0.715 | 0.265 | 0.256 | 0.398 | 0.301 |
| 600 | 0.507 | 0.812 | 0.378 | 0.334 | 0.508 | 0.529 |

#### Third-order force constants

Each atom of the primitive cell was moved by ±0.03 Å along each axis, together with each atom within 7.00 Å of it, in a supercell of 130 atoms. That took 44,208 supercells. From the force F on a third atom, Φ = −[F(+,+) − F(+,−) − F(−,+) + F(−,−)]/(4h²), where h is the step. The constants were kept for the 29,066 ordered sets of three atoms, the first in the primitive cell, that all lie within that range of one another. They should not depend on the order of the three, and averaging over the orders changed them by 0.76%. They should also sum to zero over any one atom, since moving the whole crystal costs nothing. The cut-off breaks that rule slightly, and restoring it changed them by 0.71%.

#### Widths

A mode decays into two others, or merges with one, at a rate given by the golden rule, and its width is that rate over 2π. The sum runs over a mesh of 192 wave vectors, of which 98 are distinct, with tetrahedra for the conservation of energy. Natural isotopes add a width that doesn't depend on temperature. Widths here are full widths in THz, and a lifetime is τ = 1/(2π × width). These are the optical modes at Γ. The rule fails for a mode that is wider than its frequency, and overstates the isotopes' width in a flat branch. No separate long-range electric term is added to the phonons, so the splitting of longitudinal from transverse optical modes is missing at Γ and rough near it.

| Mode | THz | Width at 100 K | 300 K | 600 K | From isotopes | Lifetime at 300 K (ps) |
| --- | --- | --- | --- | --- | --- | --- |
| 4 | 0.57 | 0.0083 | 0.0260 | 0.0523 | 0.0000 | 6.11 |
| 5 | 0.63 | 0.0092 | 0.0290 | 0.0582 | 0.0000 | 5.49 |
| 6 | 0.77 | 0.0145 | 0.0468 | 0.0944 | 0.0000 | 3.40 |
| 7 | 0.81 | 0.0157 | 0.0516 | 0.1044 | 0.0000 | 3.08 |
| 8 | 0.87 | 0.0170 | 0.0537 | 0.1081 | 0.0001 | 2.95 |
| 9 | 0.94 | 0.0143 | 0.0472 | 0.0955 | 0.0001 | 3.36 |
| 10 | 1.10 | 0.0182 | 0.0580 | 0.1167 | 0.0003 | 2.73 |
| 11 | 1.15 | 0.0503 | 0.1813 | 0.3705 | 0.0001 | 0.877 |
| 12 | 1.25 | 0.0248 | 0.0798 | 0.1609 | 0.0001 | 1.99 |
| 13 | 1.34 | 0.0523 | 0.1934 | 0.3965 | 0.0002 | 0.822 |
| 14 | 1.41 | 0.0297 | 0.0981 | 0.1984 | 0.0002 | 1.62 |
| 15 | 1.46 | 0.0257 | 0.0818 | 0.1647 | 0.0003 | 1.94 |
| 16 | 1.53 | 0.0256 | 0.0811 | 0.1632 | 0.0005 | 1.95 |
| 17 | 1.55 | 0.0297 | 0.0953 | 0.1919 | 0.0003 | 1.67 |
| 18 | 1.74 | 0.0330 | 0.1045 | 0.2103 | 0.0002 | 1.52 |
| 19 | 1.76 | 0.0397 | 0.1252 | 0.2518 | 0.0003 | 1.27 |
| 20 | 1.88 | 0.0455 | 0.1460 | 0.2944 | 0.0003 | 1.09 |
| 21 | 1.92 | 0.0482 | 0.1514 | 0.3044 | 0.0002 | 1.05 |
| 22 | 2.00 | 0.0412 | 0.1356 | 0.2740 | 0.0003 | 1.17 |
| 23 | 2.01 | 0.0392 | 0.1317 | 0.2666 | 0.0007 | 1.20 |
| 24 | 2.06 | 0.0200 | 0.0641 | 0.1290 | 0.0022 | 2.40 |
| 25 | 2.14 | 0.0437 | 0.1384 | 0.2784 | 0.0008 | 1.14 |
| 26 | 2.17 | 0.0451 | 0.1846 | 0.3853 | 0.0009 | 0.858 |
| 27 | 2.23 | 0.0368 | 0.1422 | 0.2946 | 0.0012 | 1.11 |
| 28 | 2.25 | 0.0453 | 0.1418 | 0.2849 | 0.0009 | 1.12 |
| 29 | 2.33 | 0.0314 | 0.0998 | 0.2008 | 0.0012 | 1.58 |
| 30 | 2.37 | 0.0368 | 0.1148 | 0.2308 | 0.0006 | 1.38 |
| 31 | 2.51 | 0.0649 | 0.2008 | 0.4031 | 0.0029 | 0.781 |
| 32 | 2.75 | 0.0746 | 0.2300 | 0.4618 | 0.0018 | 0.686 |
| 33 | 2.78 | 0.0607 | 0.1836 | 0.3679 | 0.0015 | 0.860 |
| 34 | 2.92 | 0.0351 | 0.1149 | 0.2325 | 0.0005 | 1.38 |
| 35 | 2.95 | 0.0263 | 0.0811 | 0.1627 | 0.0012 | 1.93 |
| 36 | 3.04 | 0.0290 | 0.0959 | 0.1944 | 0.0012 | 1.64 |
| 37 | 3.10 | 0.0551 | 0.1794 | 0.3620 | 0.0009 | 0.883 |
| 38 | 3.19 | 0.0351 | 0.1076 | 0.2159 | 0.0013 | 1.46 |
| 39 | 3.21 | 0.0343 | 0.1042 | 0.2089 | 0.0025 | 1.49 |
| 40 | 3.27 | 0.0406 | 0.1248 | 0.2504 | 0.0030 | 1.25 |
| 41 | 3.30 | 0.0365 | 0.1143 | 0.2300 | 0.0013 | 1.38 |
| 42 | 3.34 | 0.0376 | 0.1180 | 0.2375 | 0.0015 | 1.33 |
| 43 | 3.38 | 0.0431 | 0.1305 | 0.2615 | 0.0026 | 1.20 |
| 44 | 3.42 | 0.0259 | 0.0823 | 0.1659 | 0.0015 | 1.90 |
| 45 | 3.48 | 0.0543 | 0.1679 | 0.3373 | 0.0033 | 0.930 |
| 46 | 3.52 | 0.0591 | 0.1760 | 0.3519 | 0.0039 | 0.885 |
| 47 | 3.61 | 0.1042 | 0.3222 | 0.6468 | 0.0051 | 0.486 |
| 48 | 3.64 | 0.0288 | 0.0865 | 0.1731 | 0.0021 | 1.80 |
| 49 | 3.68 | 0.0449 | 0.1369 | 0.2745 | 0.0073 | 1.10 |
| 50 | 3.82 | 0.0657 | 0.2005 | 0.4023 | 0.0045 | 0.776 |
| 51 | 3.90 | 0.1929 | 0.6178 | 1.2446 | 0.0000 | 0.258 |
| 52 | 4.00 | 0.0549 | 0.1641 | 0.3284 | 0.0343 | 0.802 |
| 53 | 4.07 | 0.0642 | 0.1899 | 0.3795 | 0.0042 | 0.820 |
| 54 | 4.16 | 0.0648 | 0.2108 | 0.4260 | 0.0039 | 0.741 |
| 55 | 4.19 | 0.0770 | 0.2534 | 0.5122 | 0.0059 | 0.614 |
| 56 | 4.34 | 0.0772 | 0.2239 | 0.4466 | 0.0007 | 0.709 |
| 57 | 4.73 | 0.4465 | 1.2747 | 2.5375 | 0.0000 | 0.125 |
| 58 | 5.06 | 0.0279 | 0.0881 | 0.1776 | 0.0050 | 1.71 |
| 59 | 5.18 | 0.2000 | 0.6411 | 1.2936 | 0.0063 | 0.246 |
| 60 | 5.23 | 0.3695 | 1.2279 | 2.4880 | 0.0000 | 0.130 |
| 61 | 6.03 | 0.3702 | 1.0254 | 2.0357 | 0.3064 | 0.120 |
| 62 | 6.14 | 0.8396 | 2.5090 | 5.0253 | 0.0088 | 0.0632 |
| 63 | 6.39 | 0.0352 | 0.1039 | 0.2089 | 0.0000 | 1.53 |
| 64 | 6.48 | 0.2952 | 0.8556 | 1.7121 | 0.1592 | 0.157 |
| 65 | 7.22 | 0.0984 | 0.2586 | 0.5103 | 0.0002 | 0.615 |
| 66 | 7.37 | 0.2124 | 0.6585 | 1.3259 | 0.0011 | 0.241 |
| 67 | 7.54 | 0.0671 | 0.1744 | 0.3437 | 0.0001 | 0.912 |
| 68 | 7.74 | 0.0685 | 0.1888 | 0.3750 | 0.0015 | 0.836 |
| 69 | 8.69 | 0.0763 | 0.1865 | 0.3645 | 0.0007 | 0.850 |
| 70 | 8.79 | 0.0729 | 0.1819 | 0.3564 | 0.0058 | 0.848 |
| 71 | 8.94 | 0.1740 | 0.4443 | 0.8738 | 0.2679 | 0.223 |
| 72 | 9.41 | 0.4209 | 1.0427 | 2.0387 | 0.6768 | 0.0926 |
| 73 | 11.34 | 0.0370 | 0.1218 | 0.2470 | 0.0000 | 1.31 |
| 74 | 11.59 | 0.0431 | 0.1199 | 0.2386 | 0.0040 | 1.28 |
| 75 | 12.25 | 0.0327 | 0.0933 | 0.1857 | 0.0006 | 1.70 |
| 76 | 12.45 | 0.0391 | 0.1024 | 0.2013 | 0.0079 | 1.44 |
| 77 | 12.73 | 0.0621 | 0.1420 | 0.2740 | 0.0016 | 1.11 |
| 78 | 12.99 | 0.0991 | 0.2226 | 0.4286 | 0.0049 | 0.699 |

Over the whole mesh at 300 K, with the branches numbered by frequency and the means weighted by heat capacity:

| Branch | Mean THz | Heat capacity (kJ/(m³ K)) | Mean speed (km/s) | Mean width (THz) | Particle conductivity (mW/(m K)) |
| --- | --- | --- | --- | --- | --- |
| 1 | 0.51 | 17.1 | 0.792 | 0.0335 | 37.5 |
| 2 | 0.60 | 17.3 | 0.736 | 0.0315 | 40.9 |
| 3 | 0.69 | 17.3 | 0.651 | 0.0358 | 24.5 |
| 4 | 0.77 | 17.3 | 0.527 | 0.0420 | 12.1 |
| 5 | 0.84 | 17.3 | 0.455 | 0.0453 | 6.7 |
| 6 | 0.91 | 17.3 | 0.344 | 0.0507 | 3.2 |
| 7 | 0.98 | 17.3 | 0.397 | 0.0552 | 4.2 |
| 8 | 1.03 | 17.3 | 0.372 | 0.0554 | 3.5 |
| 9 | 1.09 | 17.3 | 0.372 | 0.0604 | 3.1 |
| 10 | 1.15 | 17.3 | 0.304 | 0.0677 | 1.8 |
| 11 | 1.21 | 17.3 | 0.310 | 0.0780 | 1.6 |
| 12 | 1.27 | 17.3 | 0.272 | 0.0852 | 1.0 |
| 13 | 1.34 | 17.3 | 0.280 | 0.1035 | 1.0 |
| 14 | 1.41 | 17.3 | 0.246 | 0.1062 | 0.7 |
| 15 | 1.46 | 17.3 | 0.219 | 0.0880 | 0.6 |
| 16 | 1.53 | 17.3 | 0.189 | 0.0886 | 0.4 |
| 17 | 1.60 | 17.3 | 0.263 | 0.0932 | 0.8 |
| 18 | 1.69 | 17.3 | 0.262 | 0.0895 | 0.9 |
| 19 | 1.77 | 17.2 | 0.233 | 0.1102 | 0.6 |
| 20 | 1.82 | 17.2 | 0.258 | 0.1250 | 0.8 |
| 21 | 1.88 | 17.2 | 0.235 | 0.1404 | 0.5 |
| 22 | 1.97 | 17.2 | 0.210 | 0.1204 | 0.4 |
| 23 | 2.03 | 17.2 | 0.163 | 0.1412 | 0.2 |
| 24 | 2.06 | 17.2 | 0.146 | 0.1317 | 0.2 |
| 25 | 2.13 | 17.2 | 0.141 | 0.1261 | 0.2 |
| 26 | 2.18 | 17.2 | 0.138 | 0.1370 | 0.2 |
| 27 | 2.23 | 17.2 | 0.160 | 0.1243 | 0.2 |
| 28 | 2.28 | 17.2 | 0.147 | 0.1180 | 0.2 |
| 29 | 2.33 | 17.2 | 0.161 | 0.1242 | 0.2 |
| 30 | 2.40 | 17.2 | 0.148 | 0.1519 | 0.2 |
| 31 | 2.50 | 17.1 | 0.091 | 0.2007 | 0.0 |
| 32 | 2.70 | 17.1 | 0.293 | 0.1865 | 0.6 |
| 33 | 2.78 | 17.1 | 0.277 | 0.1823 | 0.5 |
| 34 | 2.85 | 17.1 | 0.273 | 0.1616 | 0.6 |
| 35 | 2.91 | 17.1 | 0.227 | 0.1677 | 0.4 |
| 36 | 3.01 | 17.0 | 0.181 | 0.1636 | 0.3 |
| 37 | 3.07 | 17.0 | 0.145 | 0.1410 | 0.2 |
| 38 | 3.17 | 17.0 | 0.101 | 0.1278 | 0.1 |
| 39 | 3.23 | 17.0 | 0.137 | 0.1241 | 0.2 |
| 40 | 3.28 | 17.0 | 0.152 | 0.1388 | 0.2 |
| 41 | 3.33 | 17.0 | 0.143 | 0.1566 | 0.1 |
| 42 | 3.37 | 16.9 | 0.139 | 0.1358 | 0.2 |
| 43 | 3.41 | 16.9 | 0.169 | 0.1351 | 0.3 |
| 44 | 3.47 | 16.9 | 0.137 | 0.1639 | 0.2 |
| 45 | 3.50 | 16.9 | 0.127 | 0.1673 | 0.1 |
| 46 | 3.56 | 16.9 | 0.167 | 0.1723 | 0.3 |
| 47 | 3.61 | 16.9 | 0.148 | 0.2341 | 0.1 |
| 48 | 3.65 | 16.9 | 0.118 | 0.1821 | 0.1 |
| 49 | 3.71 | 16.9 | 0.176 | 0.1954 | 0.2 |
| 50 | 3.80 | 16.8 | 0.094 | 0.2013 | 0.1 |
| 51 | 3.96 | 16.8 | 0.172 | 0.3524 | 0.1 |
| 52 | 4.02 | 16.8 | 0.082 | 0.3486 | 0.0 |
| 53 | 4.09 | 16.8 | 0.113 | 0.2148 | 0.1 |
| 54 | 4.14 | 16.7 | 0.110 | 0.2968 | 0.0 |
| 55 | 4.19 | 16.7 | 0.184 | 0.2856 | 0.1 |
| 56 | 4.31 | 16.7 | 0.209 | 0.1890 | 0.3 |
| 57 | 4.83 | 16.5 | 0.250 | 1.3180 | 0.1 |
| 58 | 5.04 | 16.5 | 0.082 | 0.2476 | 0.0 |
| 59 | 5.20 | 16.4 | 0.084 | 0.3935 | 0.0 |
| 60 | 5.35 | 16.3 | 0.264 | 2.5962 | 0.0 |
| 61 | 6.05 | 16.1 | 0.266 | 1.4205 | 0.1 |
| 62 | 6.23 | 16.0 | 0.150 | 1.2236 | 0.0 |
| 63 | 6.36 | 15.9 | 0.090 | 0.2035 | 0.0 |
| 64 | 6.59 | 15.8 | 0.487 | 2.8550 | 0.1 |
| 65 | 7.22 | 15.6 | 0.419 | 0.6669 | 0.3 |
| 66 | 7.46 | 15.4 | 0.238 | 0.2917 | 0.2 |
| 67 | 7.62 | 15.4 | 0.288 | 0.2244 | 0.4 |
| 68 | 7.84 | 15.3 | 0.574 | 0.2249 | 1.5 |
| 69 | 8.75 | 14.8 | 0.454 | 0.1659 | 1.4 |
| 70 | 8.97 | 14.7 | 0.305 | 0.5887 | 0.2 |
| 71 | 9.11 | 14.6 | 0.459 | 0.5884 | 0.4 |
| 72 | 9.40 | 14.4 | 0.342 | 1.4709 | 0.1 |
| 73 | 11.47 | 13.2 | 0.280 | 0.1639 | 0.4 |
| 74 | 11.67 | 13.1 | 0.271 | 0.2349 | 0.3 |
| 75 | 12.22 | 12.8 | 0.159 | 0.1059 | 0.2 |
| 76 | 12.43 | 12.6 | 0.186 | 0.1247 | 0.2 |
| 77 | 12.75 | 12.4 | 0.405 | 0.1385 | 0.9 |
| 78 | 12.99 | 12.3 | 0.402 | 0.2288 | 0.6 |

The heat capacity comes to 1.28 MJ/(m³ K), and the last column to 0.162 W/(m K). The mean mode moves at 0.25 km/s and has a width of 0.29 THz, against a mean spacing between branches of 13.19/78 = 0.17 THz. Weighted by the particle conductivity, the median speed is 1.04 km/s, the median lifetime 6.6 ps and the median mean free path 6.5 nm.

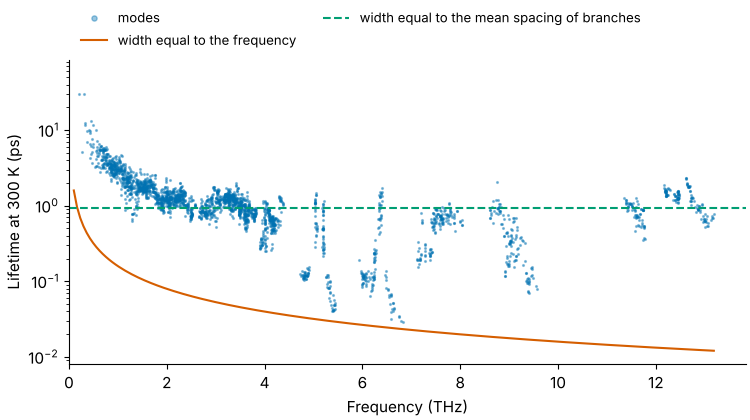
The lifetimes at 300 K of 2,500 modes of F2, picked at random from the mesh's distinct wave vectors. Modes below the dashed line overlap their neighbours, as do some above it where branches crowd. Below the solid line a mode would hardly oscillate, and none of those drawn lies there.

#### The conductivity

Conductivities are in W/(m K). x, y and z are the Cartesian axes in which the conventional cell's unit vectors are a = (1.000, 0.000, 0.000), b = (0.055, 0.998, 0.000), c = (0.204, 0.106, 0.973).

| T (K) | xx | yy | zz | yz | xz | xy | Mean as particles | Mean between branches | Mean in total | Width ÷ frequency, capped at 100%, mean by heat capacity |
| --- | --- | --- | --- | --- | --- | --- | --- | --- | --- | --- |
| 50 | 1.299 | 1.156 | 0.872 | −0.222 | −0.130 | 0.162 | 1.076 | 0.033 | 1.109 | 0.9% |
| 100 | 0.674 | 0.574 | 0.444 | −0.108 | −0.058 | 0.074 | 0.491 | 0.073 | 0.564 | 2.2% |
| 150 | 0.509 | 0.421 | 0.335 | −0.077 | −0.039 | 0.050 | 0.323 | 0.099 | 0.421 | 3.4% |
| 200 | 0.433 | 0.353 | 0.288 | −0.064 | −0.030 | 0.039 | 0.242 | 0.116 | 0.358 | 4.6% |
| 300 | 0.362 | 0.292 | 0.250 | −0.051 | −0.022 | 0.028 | 0.162 | 0.140 | 0.301 | 6.9% |
| 400 | 0.330 | 0.267 | 0.237 | −0.046 | −0.018 | 0.022 | 0.122 | 0.156 | 0.278 | 9.2% |
| 500 | 0.313 | 0.254 | 0.232 | −0.042 | −0.016 | 0.018 | 0.097 | 0.169 | 0.266 | 11.5% |
| 600 | 0.302 | 0.248 | 0.231 | −0.040 | −0.014 | 0.016 | 0.081 | 0.179 | 0.260 | 13.6% |
| 750 | 0.294 | 0.244 | 0.233 | −0.038 | −0.013 | 0.013 | 0.065 | 0.192 | 0.257 | 16.7% |
| 900 | 0.289 | 0.243 | 0.236 | −0.036 | −0.012 | 0.011 | 0.054 | 0.202 | 0.256 | 19.7% |

At 300 K the principal values are 0.215, 0.305 and 0.384, and the terms between branches give 46% of the mean. From 300 to 600 K the mean goes as T to the power −0.21, where particles with a classical heat capacity would give −1. The value at 50 K hangs on few modes, and is the least sure.

With the heat capacity C, the mean conductivity gives the diffusivity κ/C, which sets how fast a change of temperature spreads, and the effusivity √(κC), which sets how much heat a surface takes up.

| T (K) | κ (W/(m K)) | C (MJ/(m³ K)) | Diffusivity (mm²/s) | Effusivity (W √s/(m² K)) |
| --- | --- | --- | --- | --- |
| 100 | 0.564 | 0.987 | 0.572 | 750 |
| 300 | 0.301 | 1.28 | 0.235 | 620 |
| 600 | 0.260 | 1.33 | 0.195 | 590 |

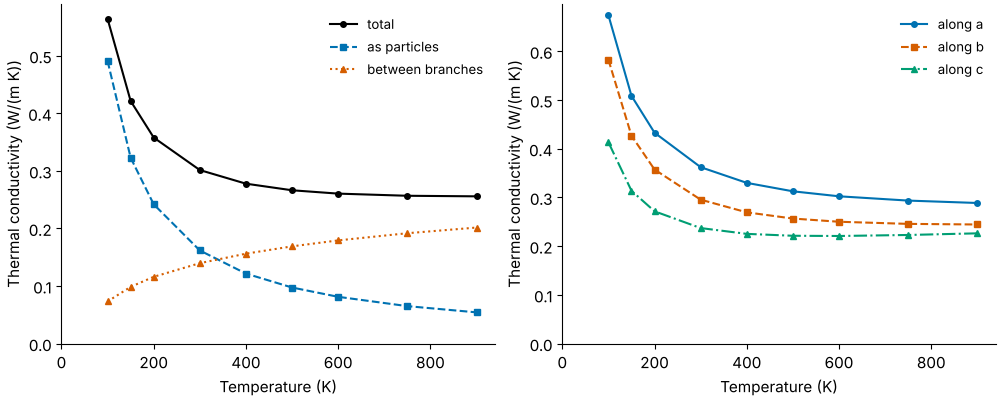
The lattice's thermal conductivity of F2, from the first run (on a mesh, with Lorentzian lines), as the mean over directions with its two parts (left), and in total along the conventional cell's axes (right).

#### Which phonons carry it

| Frequency (THz) | Particle conductivity at 300 K (mW/(m K)) |
| --- | --- |
| 0.00 to 0.66 | 101.2 |
| 0.66 to 1.32 | 39.2 |
| 1.32 to 1.98 | 6.5 |
| 1.98 to 2.64 | 1.8 |
| 2.64 to 3.30 | 2.9 |
| 3.30 to 3.96 | 1.8 |
| 3.96 to 4.62 | 0.7 |
| 4.62 to 5.28 | 0.1 |
| 5.28 to 5.94 | 0.0 |
| 5.94 to 6.60 | 0.2 |
| 6.60 to 7.26 | 0.1 |
| 7.26 to 7.92 | 1.9 |
| 7.92 to 8.58 | 0.5 |
| 8.58 to 9.24 | 2.0 |
| 9.24 to 9.90 | 0.2 |
| 9.90 to 10.56 | 0.0 |
| 10.56 to 11.22 | 0.0 |
| 11.22 to 11.88 | 0.7 |
| 11.88 to 12.54 | 0.5 |
| 12.54 to 13.20 | 1.5 |

| Mean free path up to (nm) | Share of the particle conductivity |
| --- | --- |
| 0.060 | 0.3% |
| 0.12 | 0.8% |
| 0.24 | 2.8% |
| 0.48 | 8.2% |
| 0.96 | 14.9% |
| 1.9 | 22.7% |
| 3.9 | 34.9% |
| 7.7 | 54.2% |
| 15 | 68.8% |
| 31 | 87.5% |

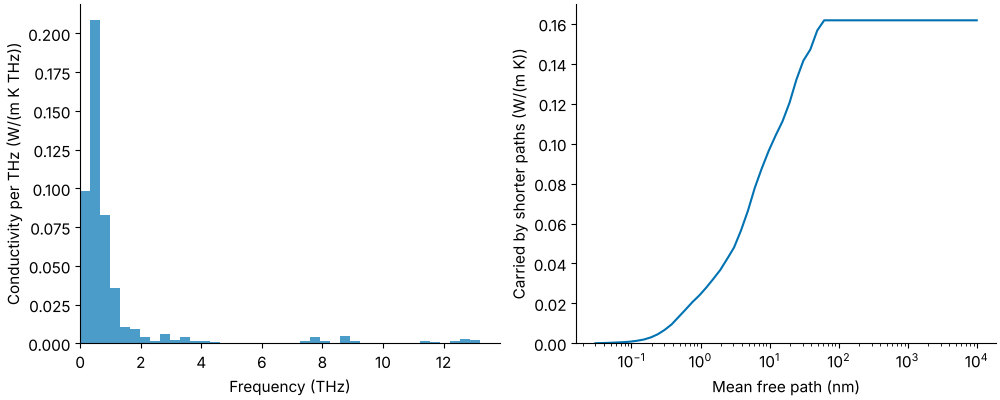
Which phonons of F2 carry the particle part of the conductivity at 300 K, by frequency (left) and accumulated over mean free path (right). Half of it comes from under 0.6 THz, and half from paths shorter than 6.5 nm.

Walls a distance L apart add a rate of about v/L to each mode. This is the mean conductivity with them, taking the terms between branches as unchanged, beside that of an isotopically pure crystal.

| T (K) | Large crystal | L = 10 nm | L = 30 nm | L = 100 nm | L = 1,000 nm | No isotopes |
| --- | --- | --- | --- | --- | --- | --- |
| 100 | 0.564 | 0.251 | 0.346 | 0.446 | 0.545 | 0.566 |
| 300 | 0.301 | 0.234 | 0.263 | 0.285 | 0.299 | 0.302 |
| 600 | 0.260 | 0.237 | 0.249 | 0.256 | 0.260 | 0.261 |

#### Convergence

At 300 K, as means over directions in W/(m K):

| Run | Wave vectors | Range of the constants (Å) | As particles | Between branches | Total |
| --- | --- | --- | --- | --- | --- |
| Main | 192 | 7.00 | 0.162 | 0.140 | 0.301 |
| Coarser mesh | 108 | 7.00 | 0.147 | 0.140 | 0.287 |
| Coarser mesh and shorter range | 108 | 5.74 | 0.138 | 0.140 | 0.278 |

The bar below also uses the test against r²SCAN+rVV10 that was made for the thermal expansion, in which the potential's harmonic forces were 1.01 times DFT's, and its anharmonic ones 1.02 times.

The runs' differences give an error bar on the mean at 300 K. Where the finer mesh gives more, what a mesh misses is taken to go as its spacing. The particle part goes as the harmonic constants to the power 3.5, over the square of the cubic ones, and the coherence roughly as the root of the harmonic ones. Scaling each set to match DFT's forces gives the last two rows.

| Source | Arithmetic | Change (W/(m K)) |
| --- | --- | --- |
| Mesh, carried on to an endless one | (0.301 − 0.287)/(∛(192/108) − 1) | 0.066 |
| Range of the constants | 0.278 − 0.287 | −0.009 |
| The potential against DFT, in the particle part | 0.162 × (1.02²/1.01^3.5 − 1) | 0.001 |
| The potential against DFT, in the coherence | 0.140 × (1/√1.01 − 1) | −0.001 |

The root of the sum of their squares is 0.067 W/(m K).

A finite mesh misses the longest sound waves, and relaxation times treat collisions that keep the crystal momentum as if they resisted the flow. Both tend to make the value too low, and leaving out four-phonon scattering and defects makes it too high.

### The polymorph's values

At 300 K the mean is 0.30 ± 0.07 W/(m K). That bar is the mean's alone, and covers the mesh and the range of the third-order constants, and the potential's difference from DFT. It doesn't cover the harmonic supercell's size, four-phonon scattering, the shift of frequencies with temperature or defects, which may matter more.

At 300 K F2 conducts 0.362, 0.295 and 0.237 W/(m K) along its conventional axes a, b and c. Half of its particle part comes from mean free paths under 6.5 nm, and grains of 30 nm would bring the mean down to 0.263 W/(m K).

In F2 51% of the rms force at 600 K isn't harmonic, so its values at that temperature and above are rough. For Li in F2 42% of the rms force isn't harmonic at 100 K, so that element's motion is rough from there. No separate long-range electric term is added to the phonons, so the splitting of longitudinal from transverse optical modes is missing at Γ and rough near it. The values are for a perfect crystal, and assume that the phase survives at each temperature.

The terms between branches here have Lorentzian lines, which overstate the pairs of modes that lie far apart in frequency. A rough test took the modes as damped oscillators instead, with 16 wave vectors, a small supercell and the widths found before. At 300 K it lowers the mean conductivity of F2 by 5%, or 7% in the worst direction. So the values with Lorentzians are probably too high by about that much, which their bars don't cover.

Further known sources of error: the Lorentzian lines, which overstate the terms between branches; the mesh of k-points or wave vectors.

## Inelastic neutron scattering of polymorph F2

The phonons here are calculated in the learned interatomic potential that was used for the structure search.

A neutron that creates a phonon loses that phonon's energy, so the scattering at each momentum transfer Q maps the spectrum. For one mode of angular frequency ω and eigenvector e, the strength is |Σ b·exp(−Q·U·Q/2)·(Q·e)/√m|²·(n + 1)·ħ/(2ω). Σ runs over the primitive cell's N atoms, b is the natural element's coherent scattering length in pymatgen's table, U the atom's mean square displacement, m its mass and n the mode's occupation. The dynamical matrix is taken at Q with the atoms' positions in its phases, so e already holds the phase factor through which the atoms interfere. S(Q, E) is the sum of the strengths in an energy bin, averaged over the directions of Q, and divided by N and by the bin's width. Modes under 0.1 THz are left out.

Polymorph F2's values are those of ordering F2-1 (P1, 26 atoms) alone. It stands for 100% of the weight at 300 K, which is its own and that of any other orderings that weren't calculated and are assigned to it. It is periodic, so disorder among the sites isn't included.

### Polymorph F2

The phonons are the learned potential's, from a supercell of 208 atoms. In each of 40 shells of Q, 0.25 1/Å thick, 100 vectors were drawn at random. The table gives S(Q, E) in thousandths of fm² per meV and atom, averaged over ranges of Q in 1/Å. Empty rows are skipped. Below the optical modes the scattering comes from few of the vectors, and is the least sure. Warming fills the low modes, but its thermal factor also weakens every one-phonon line, so the warm spectrum can lie under the cold one at high energies.

| Energy (meV) | 20 K, Q 0 to 2 | 20 K, Q 2 to 4 | 20 K, Q 4 to 6 | 20 K, Q 6 to 8 | 20 K, Q 8 to 10 | 300 K, Q 2 to 10 |
| --- | --- | --- | --- | --- | --- | --- |
| 0.0 to 1.4 | 4.4 | 46.7 | 149.5 | 256.7 | 293.9 | 710.9 |
| 1.4 to 2.8 | 13.7 | 150.8 | 327.3 | 536.4 | 805.5 | 1145.1 |
| 2.8 to 4.3 | 19.5 | 179.1 | 409.6 | 783.0 | 1096.5 | 1033.2 |
| 4.3 to 5.7 | 14.2 | 126.1 | 315.8 | 561.7 | 826.3 | 654.1 |
| 5.7 to 7.1 | 10.6 | 80.9 | 212.6 | 384.0 | 549.9 | 362.3 |
| 7.1 to 8.5 | 9.7 | 80.0 | 200.4 | 353.5 | 508.5 | 312.0 |
| 8.5 to 9.9 | 9.7 | 74.1 | 185.6 | 328.5 | 477.1 | 252.6 |
| 9.9 to 11.3 | 3.6 | 25.5 | 68.4 | 118.3 | 170.6 | 78.7 |
| 11.3 to 12.8 | 5.4 | 49.8 | 123.5 | 216.0 | 314.3 | 150.5 |
| 12.8 to 14.2 | 5.6 | 47.9 | 124.4 | 216.8 | 317.3 | 129.8 |
| 14.2 to 15.6 | 5.4 | 43.9 | 111.3 | 199.8 | 297.7 | 110.6 |
| 15.6 to 17.0 | 3.9 | 25.2 | 62.4 | 109.5 | 167.0 | 62.4 |
| 17.0 to 18.4 | 2.6 | 17.4 | 45.9 | 79.1 | 115.3 | 45.5 |
| 18.4 to 19.9 | 0.2 | 1.2 | 3.4 | 4.7 | 9.0 | 2.8 |
| 19.9 to 21.3 | 1.8 | 9.2 | 22.4 | 42.0 | 60.5 | 21.3 |
| 21.3 to 22.7 | 1.3 | 8.7 | 22.0 | 33.6 | 44.9 | 14.6 |
| 24.1 to 25.5 | 0.8 | 4.9 | 12.6 | 20.4 | 26.9 | 8.6 |
| 25.5 to 26.9 | 1.4 | 8.2 | 21.8 | 37.1 | 53.6 | 11.0 |
| 26.9 to 28.4 | 0.4 | 2.2 | 4.9 | 7.9 | 9.4 | 2.2 |
| 28.4 to 29.8 | 1.6 | 7.6 | 19.6 | 37.6 | 53.4 | 17.8 |
| 29.8 to 31.2 | 3.7 | 20.1 | 51.3 | 91.6 | 145.2 | 43.0 |
| 31.2 to 32.6 | 4.2 | 24.1 | 58.7 | 106.5 | 161.3 | 48.5 |
| 32.6 to 34.0 | 0.6 | 3.6 | 10.6 | 19.0 | 28.5 | 8.4 |
| 35.5 to 36.9 | 2.3 | 13.2 | 35.7 | 64.3 | 102.6 | 27.3 |
| 36.9 to 38.3 | 2.0 | 10.9 | 29.7 | 54.2 | 78.6 | 20.7 |
| 38.3 to 39.7 | 0.7 | 4.8 | 10.7 | 19.3 | 27.1 | 7.3 |
| 46.8 to 48.2 | 0.5 | 2.2 | 6.5 | 11.4 | 13.6 | 2.8 |
| 48.2 to 49.6 | 0.2 | 0.7 | 2.4 | 4.0 | 5.0 | 1.0 |
| 49.6 to 51.1 | 0.4 | 1.4 | 4.3 | 7.3 | 9.7 | 1.9 |
| 51.1 to 52.5 | 0.5 | 1.7 | 5.2 | 9.2 | 11.8 | 2.3 |
| 52.5 to 53.9 | 0.4 | 1.9 | 5.9 | 9.4 | 13.0 | 2.5 |
| 53.9 to 55.3 | 0.1 | 0.4 | 1.2 | 1.8 | 2.0 | 0.5 |

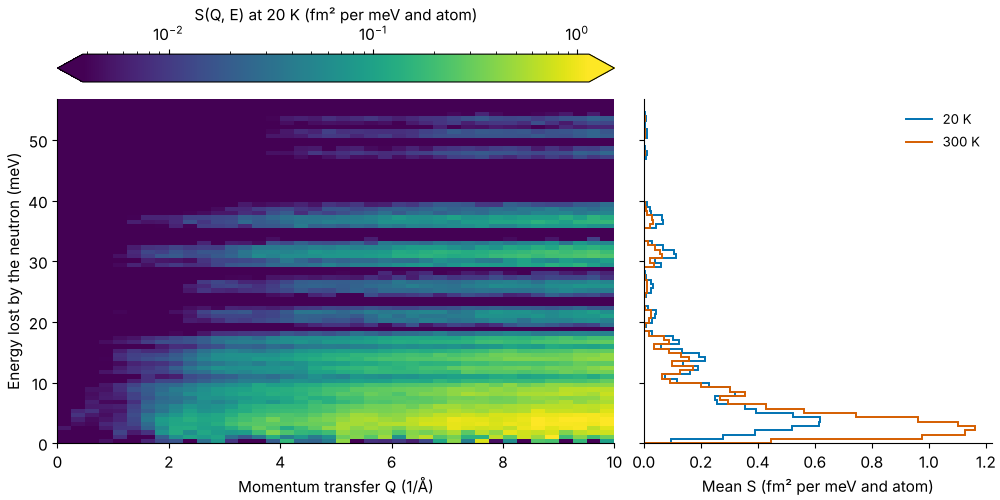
The coherent one-phonon scattering by a powder of F2 at 20 K (left, on a logarithmic scale), and its mean over Q from 2 to 10 1/Å at two temperatures (right). The speckle comes from sampling 100 vectors in each shell of Q.

These are the peaks of the mean spectrum at 20 K. A peak is a bin, 0.71 meV wide, that stands over three combined standard errors above the dip between it and any higher one. The search starts after the first bin that lies wholly above 0.1 THz, and at most the ten highest are listed.

| Energy (meV) | THz | S (fm² per meV and atom) | Standard error of S over ten batches of directions |
| --- | --- | --- | --- |
| 3.9 | 0.94 | 0.6182 | ±0.0117 |
| 8.2 | 1.97 | 0.3204 | ±0.0066 |
| 12.4 | 3.00 | 0.1911 | ±0.0035 |
| 13.8 | 3.34 | 0.2144 | ±0.0034 |
| 16.7 | 4.03 | 0.1232 | ±0.0014 |
| 21.6 | 5.23 | 0.0412 | ±0.0008 |
| 25.9 | 6.26 | 0.0335 | ±0.0009 |
| 29.4 | 7.12 | 0.0589 | ±0.0027 |
| 30.8 | 7.46 | 0.1131 | ±0.0028 |
| 36.5 | 8.83 | 0.0665 | ±0.0029 |

### Limits

As a test, six supercells were drawn from the harmonic phonons' own distribution of displacements, with zero-point motion. This is the rms force that the harmonic constants miss in them, as a share of the whole, at the first of 100, 300 and 600 K where it passes 40%. A large share need not shift an element's mean frequency much.

| T (K) | All atoms of F2 | Li | Al | Sc | Br | Pb |
| --- | --- | --- | --- | --- | --- | --- |
| 100 | 22% | 42% | 17% | 17% | 23% | 22% |
| 600 | 51% | 81% | 38% | 33% | 51% | 53% |

The bars cover the sampling alone. Incoherent scattering, absorption, scattering by several phonons and the modes' widths are left out, as is which Q and E an instrument can reach. In F2 51% of the rms force at 600 K isn't harmonic, so its values at that temperature and above are rough. For Li in F2 42% of the rms force isn't harmonic at 100 K, so that element's motion is rough from there. No separate long-range electric term is added to the phonons, so the splitting of longitudinal from transverse optical modes is missing at Γ and rough near it.

## Powder patterns and thermal motion of polymorph F2

DFT here is VASP in r²SCAN+rVV10.

The phonons here are calculated in the learned interatomic potential that was used for the structure search.

A powder pattern is how a laboratory would recognise the phase. The lines' places follow from the cell by Bragg's law, λ = 2d sin θ, and their strengths from the structure factor F = Σ f·exp(−2π² g·U·g)·exp(2πi g·r), summed over the atoms. Here g is the reciprocal vector of length 1/d, r an atom's place, U its tensor of mean square displacements, and f its scattering strength. For X-rays f starts at the atomic number and falls with sin θ/λ, and for neutrons it's a fixed length, which doesn't grow with the atomic number. Both come from standard tables for neutral, natural atoms. The wavelength is set to λ = 1.5406 Å (copper Kα₁) throughout.

Polymorph F2's values are those of ordering F2-1 (P1, 26 atoms) alone. It stands for 100% of the weight at 300 K, which is its own and that of any other orderings that weren't calculated and are assigned to it. It is periodic, so disorder among the sites isn't included.

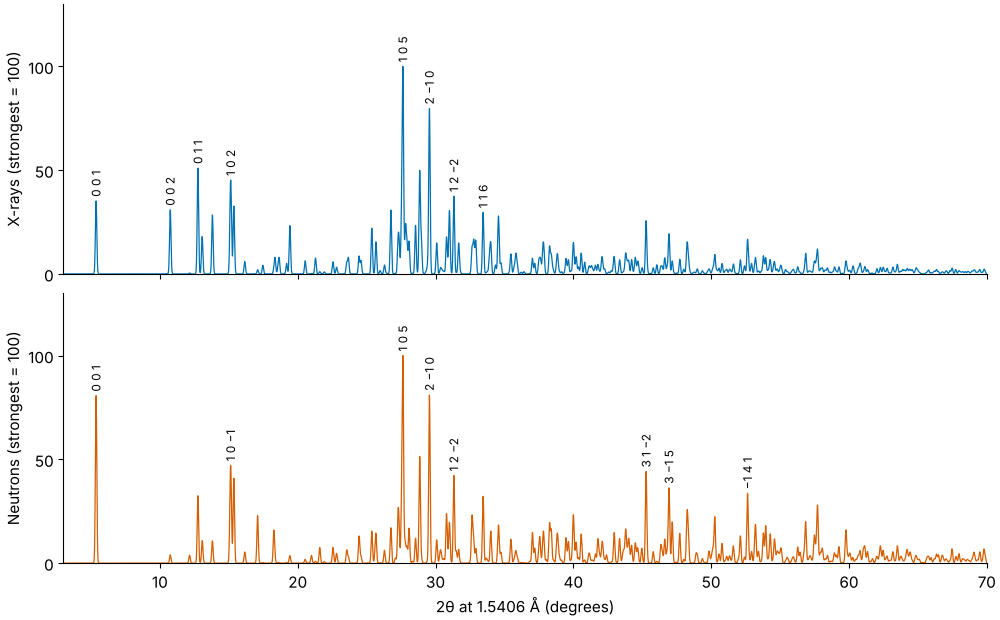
The calculated powder pattern of F2, for X-rays (top) and neutrons (bottom). Lines are given a full width of 0.12°, and some strong peaks are labelled, in the conventional cell of F2, by the reflection that adds the most at their top.

### Polymorph F2

DFT's static cell, in P1, has a = 6.841, b = 7.279 and c = 16.645 Å, with α = 83.3°, β = 78.3° and γ = 86.8°. The thermal strain comes from the learned potential's phonons in twelve strained cells. To first order it is the elastic compliance times Σ E·γ/V, where E is a mode's energy with its zero-point part, γ its Grüneisen tensor and V the volume. At 300 K that gives 1.33%, 0.78% and 1.58% along a, b and c. The cell then has a = 6.932, b = 7.336 and c = 16.908 Å, with α = 83.2°, β = 78.0° and γ = 86.1°, which is 3.5% larger in volume. The fractional coordinates are left as DFT's.

#### Thermal motion

An atom of mass m has U = Σ E·e·e*/(m·ω²), averaged over the mesh's wave vectors and summed over the branches, where E is a mode's energy with its zero-point part and e the atom's part of its eigenvector. These come from the learned potential's harmonic phonons, on a mesh of 12×12×4. A finite mesh misses a little of the longest waves' motion. At 300 K the distinct sites have the following, in Å², with B = 8π²U for the mean.

| Element and Wyckoff letter | x | y | z | Least U | Middle | Greatest | Mean U | B |
| --- | --- | --- | --- | --- | --- | --- | --- | --- |
| Li a | 0.3463 | 0.6749 | 0.4903 | 0.0348 | 0.0577 | 0.0832 | 0.0585 | 4.62 |
| Li a | 0.6007 | 0.0726 | 0.9949 | 0.0298 | 0.0435 | 0.0739 | 0.0491 | 3.88 |
| Al a | 0.4063 | 0.2975 | 0.3896 | 0.0214 | 0.0323 | 0.0376 | 0.0304 | 2.40 |
| Al a | 0.7786 | 0.8619 | 0.6041 | 0.0244 | 0.0299 | 0.0305 | 0.0283 | 2.23 |
| Sc a | 0.1535 | 0.2320 | 0.8891 | 0.0174 | 0.0213 | 0.0239 | 0.0209 | 1.65 |
| Sc a | 0.0426 | 0.9034 | 0.1022 | 0.0176 | 0.0213 | 0.0239 | 0.0209 | 1.65 |
| Br a | 0.2661 | 0.3875 | 0.2754 | 0.0279 | 0.0288 | 0.0841 | 0.0469 | 3.70 |
| Br a | 0.1083 | 0.2035 | 0.7406 | 0.0212 | 0.0255 | 0.0464 | 0.0310 | 2.45 |
| Br a | 0.0866 | 0.9307 | 0.2506 | 0.0214 | 0.0275 | 0.0448 | 0.0312 | 2.47 |
| Br a | 0.4998 | 0.0378 | 0.8524 | 0.0190 | 0.0221 | 0.0276 | 0.0229 | 1.81 |
| Br a | 0.2250 | 0.2274 | 0.0437 | 0.0187 | 0.0228 | 0.0242 | 0.0219 | 1.73 |
| Br a | 0.1838 | 0.3436 | 0.5093 | 0.0329 | 0.0492 | 0.0747 | 0.0523 | 4.13 |
| Br a | 0.5310 | 0.9951 | 0.3887 | 0.0230 | 0.0385 | 0.0455 | 0.0357 | 2.82 |
| Br a | 0.7960 | 0.3978 | 0.9281 | 0.0185 | 0.0239 | 0.0301 | 0.0242 | 1.91 |
| Br a | 0.6610 | 0.5005 | 0.3854 | 0.0295 | 0.0329 | 0.0505 | 0.0376 | 2.97 |
| Br a | 0.3181 | 0.5476 | 0.8516 | 0.0194 | 0.0248 | 0.0412 | 0.0285 | 2.25 |
| Br a | 0.8777 | 0.5860 | 0.1402 | 0.0191 | 0.0258 | 0.0447 | 0.0299 | 2.36 |
| Br a | 0.6589 | 0.1628 | 0.6068 | 0.0263 | 0.0338 | 0.0555 | 0.0385 | 3.04 |
| Br a | 0.4002 | 0.7369 | 0.0626 | 0.0186 | 0.0255 | 0.0306 | 0.0249 | 1.96 |
| Br a | 0.5048 | 0.6736 | 0.6168 | 0.0269 | 0.0299 | 0.0681 | 0.0417 | 3.29 |
| Br a | 0.9987 | 0.8431 | 0.4802 | 0.0294 | 0.0450 | 0.0636 | 0.0460 | 3.63 |
| Br a | 0.9713 | 0.9072 | 0.9478 | 0.0187 | 0.0237 | 0.0241 | 0.0222 | 1.75 |
| Br a | 0.6972 | 0.0977 | 0.1390 | 0.0190 | 0.0223 | 0.0282 | 0.0232 | 1.83 |
| Br a | 0.9300 | 0.7488 | 0.7127 | 0.0259 | 0.0285 | 0.0698 | 0.0414 | 3.27 |
| Pb a | 0.4991 | 0.7547 | 0.2249 | 0.0214 | 0.0256 | 0.0383 | 0.0284 | 2.24 |
| Pb a | 0.6989 | 0.3769 | 0.7636 | 0.0229 | 0.0243 | 0.0338 | 0.0270 | 2.13 |

| T (K) | Mean U of Li | Mean U of Al | Mean U of Sc | Mean U of Br | Mean U of Pb |
| --- | --- | --- | --- | --- | --- |
| 0 | 0.0132 | 0.0034 | 0.0026 | 0.0031 | 0.0019 |
| 100 | 0.0223 | 0.0107 | 0.0076 | 0.0115 | 0.0094 |
| 200 | 0.0374 | 0.0199 | 0.0142 | 0.0224 | 0.0185 |
| 300 | 0.0538 | 0.0293 | 0.0209 | 0.0333 | 0.0277 |
| 400 | 0.0707 | 0.0389 | 0.0277 | 0.0443 | 0.0369 |
| 600 | 0.1048 | 0.0580 | 0.0414 | 0.0664 | 0.0553 |
| 900 | 0.1564 | 0.0868 | 0.0619 | 0.0995 | 0.0829 |

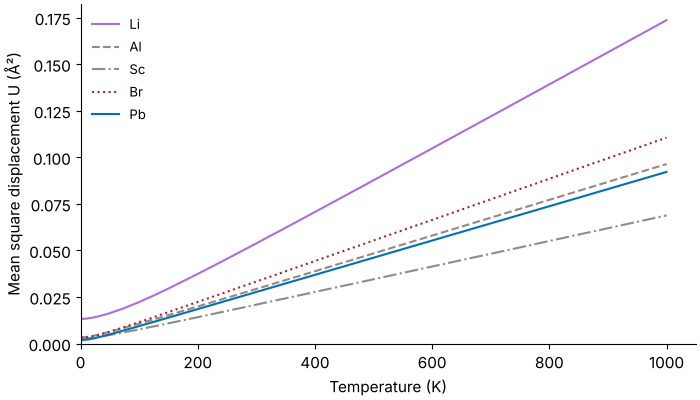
The harmonic mean square displacement along one direction in F2, averaged over directions and over each element's atoms. What remains at 0 K is zero-point motion.

#### The strongest X-ray line, worked through

For 1 0 5, d = 3.2255 Å, so 2θ = 27.63° and sin θ/λ = 0.1550 per Å. Each element's sum is over its atoms in the calculated cell of 26, and holds their phases and thermal factors.

| Element | f (electrons) | Sum, real part | Imaginary part |
| --- | --- | --- | --- |
| Li | 1.88 | −0.566 | −1.315 |
| Al | 9.95 | −0.287 | −0.155 |
| Sc | 16.49 | −1.686 | −0.876 |
| Br | 29.85 | −9.904 | −5.196 |
| Pb | 73.22 | −1.624 | −0.768 |

Adding f times each sum gives |F| = 502.0 electrons. The line's strength is |F|² times the number of equivalent reflections, 2, times the Lorentz and polarisation factor (1 + cos²2θ)/(sin²θ·cos θ) = 32.2. Neutrons have the same form without the factor 1 + cos²2θ.

#### Lines

From 2θ = 3.1° to 70°, 383 distinct reflections reach 1% of the strongest for X-rays or for neutrons. These are the 150 strongest. Reflections that overlap are listed apart.

| h k l | d (Å) | 2θ (°) | Equivalents | X-ray F (electrons) | X-ray strength (strongest = 100) | Neutron F (fm) | Neutron strength (strongest = 100) |
| --- | --- | --- | --- | --- | --- | --- | --- |
| 0 0 1 | 16.4445 | 5.37 | 2 | 57.4 | 36.9 | 21.1 | 84.5 |
| 0 0 2 | 8.2222 | 10.75 | 2 | 108.1 | 32.4 | 9.4 | 4.2 |
| 0 1 1 | 6.9333 | 12.76 | 2 | 165.3 | 53.5 | 31.6 | 34.0 |
| 1 0 0 | 6.7739 | 13.06 | 2 | 84.8 | 13.4 | 10.8 | 3.8 |
| 1 0 1 | 6.7625 | 13.08 | 2 | 55.8 | 5.8 | 15.5 | 7.8 |
| 0 1 −1 | 6.4073 | 13.81 | 2 | 133.6 | 29.8 | 19.7 | 11.2 |
| 1 0 −1 | 5.8606 | 15.11 | 2 | 139.0 | 26.9 | 35.0 | 29.7 |
| 1 0 2 | 5.8384 | 15.16 | 2 | 144.4 | 28.7 | 34.1 | 28.1 |
| 0 1 2 | 5.7621 | 15.36 | 2 | 159.8 | 34.3 | 42.6 | 42.8 |
| 0 0 3 | 5.4815 | 16.16 | 2 | 72.1 | 6.3 | 16.3 | 5.6 |
| 1 1 1 | 5.1868 | 17.08 | 2 | 6.6 | 0.0 | 24.8 | 11.8 |
| 0 1 −2 | 5.1826 | 17.10 | 2 | 43.8 | 2.1 | 25.5 | 12.4 |
| 1 1 0 | 5.0719 | 17.47 | 2 | 65.1 | 4.4 | 4.1 | 0.3 |
| 1 −1 0 | 4.8520 | 18.27 | 2 | 46.9 | 2.1 | 31.1 | 16.2 |
| 1 1 2 | 4.8302 | 18.35 | 2 | 91.7 | 7.8 | 10.3 | 1.7 |
| 1 0 3 | 4.7564 | 18.64 | 2 | 73.1 | 4.8 | 3.5 | 0.2 |
| 0 1 3 | 4.6210 | 19.19 | 2 | 79.1 | 5.3 | 4.2 | 0.3 |
| 1 1 −1 | 4.5656 | 19.43 | 2 | 123.9 | 12.7 | 15.1 | 3.4 |
| −1 1 1 | 4.5633 | 19.44 | 2 | 119.2 | 11.8 | 5.4 | 0.4 |
| 1 −1 2 | 4.3203 | 20.54 | 2 | 94.7 | 6.6 | 11.9 | 1.9 |
| 0 1 −3 | 4.1704 | 21.29 | 2 | 108.4 | 8.1 | 8.6 | 0.9 |
| 0 0 4 | 4.1111 | 21.60 | 2 | 41.8 | 1.2 | 25.5 | 7.9 |
| 1 1 −2 | 3.9384 | 22.56 | 2 | 100.4 | 6.1 | 26.7 | 7.9 |
| 1 0 −3 | 3.8941 | 22.82 | 2 | 75.0 | 3.3 | 21.3 | 4.9 |
| 1 −1 3 | 3.7737 | 23.56 | 2 | 101.2 | 5.7 | 25.3 | 6.6 |
| 0 1 4 | 3.7546 | 23.68 | 2 | 121.2 | 8.1 | 17.5 | 3.1 |
| 0 2 0 | 3.6386 | 24.44 | 2 | 122.7 | 7.7 | 30.0 | 8.6 |
| 0 2 1 | 3.6352 | 24.47 | 2 | 51.1 | 1.3 | 23.8 | 5.4 |
| 1 1 4 | 3.6171 | 24.59 | 2 | 114.4 | 6.6 | 18.9 | 3.4 |
| −1 1 3 | 3.5072 | 25.37 | 2 | 220.5 | 23.1 | 42.7 | 16.2 |
| 0 2 2 | 3.4667 | 25.68 | 2 | 186.5 | 16.1 | 39.4 | 13.5 |
| 2 0 0 | 3.3870 | 26.29 | 2 | 93.6 | 3.9 | 27.8 | 6.4 |
| 1 2 1 | 3.3289 | 26.76 | 2 | 275.6 | 32.3 | 47.3 | 17.9 |
| 1 2 0 | 3.2665 | 27.28 | 2 | 189.2 | 14.6 | 53.6 | 22.1 |
| 1 2 2 | 3.2590 | 27.34 | 2 | 65.3 | 1.7 | 23.6 | 4.3 |
| 1 −1 4 | 3.2572 | 27.36 | 2 | 171.6 | 11.9 | 34.7 | 9.3 |
| 1 0 −4 | 3.2367 | 27.54 | 2 | 260.5 | 27.1 | 59.0 | 26.4 |
| 1 0 5 | 3.2255 | 27.63 | 2 | 502.0 | 100.0 | 115.3 | 100.0 |
| 2 1 1 | 3.2088 | 27.78 | 2 | 99.6 | 3.9 | 33.2 | 8.2 |
| 0 2 −2 | 3.2036 | 27.83 | 2 | 229.9 | 20.7 | 21.1 | 3.3 |
| 2 0 −1 | 3.1925 | 27.93 | 2 | 182.0 | 12.9 | 29.7 | 6.5 |
| 2 1 2 | 3.1752 | 28.08 | 2 | 199.6 | 15.3 | 49.0 | 17.5 |
| 0 1 5 | 3.1244 | 28.55 | 2 | 140.6 | 7.3 | 10.7 | 0.8 |
| 2 1 0 | 3.1242 | 28.55 | 2 | 215.8 | 17.2 | 40.7 | 11.7 |
| 1 −2 1 | 3.0926 | 28.85 | 2 | 175.1 | 11.1 | 32.5 | 7.3 |
| 1 2 −1 | 3.0920 | 28.85 | 2 | 321.4 | 37.4 | 78.4 | 42.6 |
| 1 2 3 | 3.0793 | 28.97 | 2 | 211.2 | 16.0 | 18.2 | 2.3 |
| 2 −1 0 | 3.0198 | 29.56 | 2 | 491.4 | 83.0 | 113.1 | 84.7 |
| 2 −1 2 | 2.9682 | 30.08 | 2 | 217.7 | 15.7 | 42.8 | 11.7 |
| −2 1 1 | 2.9010 | 30.80 | 2 | 241.9 | 18.4 | 63.4 | 24.6 |
| 0 1 −5 | 2.8841 | 30.98 | 2 | 149.4 | 6.9 | 30.2 | 5.5 |
| 0 2 4 | 2.8811 | 31.02 | 2 | 288.7 | 25.8 | 51.2 | 15.9 |
| 1 2 −2 | 2.8528 | 31.33 | 2 | 359.8 | 39.3 | 86.3 | 44.2 |
| 1 2 4 | 2.8379 | 31.50 | 2 | 41.9 | 0.5 | 32.4 | 6.2 |
| 2 1 4 | 2.8226 | 31.67 | 2 | 208.8 | 12.9 | 33.9 | 6.7 |
| 0 0 6 | 2.7407 | 32.65 | 2 | 187.8 | 9.8 | 50.1 | 13.8 |
| 1 0 6 | 2.7403 | 32.65 | 2 | 102.0 | 2.9 | 40.6 | 9.1 |
| 1 −2 3 | 2.7318 | 32.76 | 2 | 210.5 | 12.2 | 45.8 | 11.5 |
| −1 2 3 | 2.7276 | 32.81 | 2 | 153.4 | 6.5 | 11.5 | 0.7 |
| 2 1 −2 | 2.7187 | 32.92 | 2 | 234.9 | 15.0 | 24.6 | 3.3 |
| 1 1 6 | 2.6766 | 33.45 | 2 | 343.9 | 31.1 | 80.1 | 33.7 |
| 2 0 5 | 2.6409 | 33.92 | 2 | 188.1 | 9.0 | 11.5 | 0.7 |
| −1 1 5 | 2.6338 | 34.01 | 2 | 237.4 | 14.3 | 56.1 | 16.0 |
| 2 −1 4 | 2.6087 | 34.35 | 2 | 134.5 | 4.5 | 2.4 | 0.0 |
| 1 2 −3 | 2.5946 | 34.54 | 2 | 173.7 | 7.4 | 23.6 | 2.8 |
| 2 2 2 | 2.5934 | 34.56 | 2 | 155.8 | 6.0 | 26.4 | 3.5 |
| 0 2 −4 | 2.5913 | 34.59 | 2 | 257.6 | 16.3 | 49.2 | 12.0 |
| 1 2 5 | 2.5797 | 34.75 | 2 | 145.4 | 5.1 | 31.9 | 5.0 |
| 2 2 3 | 2.5289 | 35.47 | 2 | 208.0 | 10.0 | 50.5 | 12.0 |
| −2 1 3 | 2.5051 | 35.82 | 2 | 186.4 | 7.9 | 35.3 | 5.8 |
| 2 −2 1 | 2.4260 | 37.03 | 2 | 152.4 | 4.9 | 41.2 | 7.4 |
| 2 2 −1 | 2.4254 | 37.04 | 2 | 38.1 | 0.3 | 41.4 | 7.5 |
| 2 2 4 | 2.4151 | 37.20 | 2 | 160.3 | 5.4 | 41.7 | 7.5 |
| 0 3 2 | 2.3968 | 37.49 | 2 | 166.0 | 5.7 | 35.3 | 5.3 |
| 2 −1 5 | 2.3921 | 37.57 | 2 | 146.9 | 4.4 | 51.1 | 11.1 |
| 2 0 −4 | 2.3882 | 37.63 | 2 | 156.3 | 5.0 | 15.1 | 1.0 |
| 1 0 −6 | 2.3792 | 37.78 | 2 | 224.1 | 10.1 | 41.0 | 7.1 |
| −2 2 1 | 2.3749 | 37.85 | 2 | 184.0 | 6.8 | 51.2 | 11.0 |
| 1 3 1 | 2.3500 | 38.27 | 2 | 239.2 | 11.2 | 68.1 | 19.0 |
| 1 1 7 | 2.3424 | 38.40 | 2 | 214.6 | 9.0 | 62.8 | 16.1 |
| 0 2 −5 | 2.3202 | 38.78 | 2 | 141.5 | 3.8 | 39.7 | 6.3 |
| 1 3 0 | 2.3166 | 38.84 | 2 | 180.6 | 6.2 | 44.6 | 7.9 |
| −1 1 6 | 2.3145 | 38.88 | 2 | 123.7 | 2.9 | 37.1 | 5.5 |
| −2 2 2 | 2.2817 | 39.46 | 2 | 194.5 | 6.9 | 48.1 | 9.0 |
| −1 2 5 | 2.2720 | 39.64 | 2 | 192.2 | 6.7 | 44.0 | 7.5 |
| 1 −3 0 | 2.2522 | 40.00 | 2 | 266.1 | 12.6 | 72.9 | 20.2 |
| 1 3 −1 | 2.2417 | 40.19 | 2 | 138.0 | 3.3 | 43.7 | 7.2 |
| −1 3 1 | 2.2409 | 40.21 | 2 | 170.5 | 5.1 | 24.9 | 2.3 |
| 1 −3 1 | 2.2220 | 40.57 | 2 | 246.9 | 10.5 | 63.0 | 14.7 |
| 3 1 3 | 2.2089 | 40.82 | 2 | 186.9 | 5.9 | 19.7 | 1.4 |
| 0 1 −7 | 2.1692 | 41.60 | 2 | 157.1 | 4.0 | 35.9 | 4.6 |
| −2 2 3 | 2.1603 | 41.78 | 2 | 159.2 | 4.1 | 54.6 | 10.5 |
| 3 −1 2 | 2.1466 | 42.06 | 2 | 196.6 | 6.1 | 39.6 | 5.4 |
| 2 0 7 | 2.1436 | 42.12 | 2 | 163.0 | 4.2 | 45.9 | 7.3 |
| 3 1 −1 | 2.1037 | 42.96 | 2 | 225.0 | 7.7 | 64.5 | 13.9 |
| 0 2 −6 | 2.0852 | 43.36 | 2 | 217.3 | 7.0 | 57.9 | 11.0 |
| −3 1 1 | 2.0707 | 43.68 | 2 | 73.3 | 0.8 | 36.0 | 4.2 |
| −1 2 6 | 2.0652 | 43.80 | 2 | 245.5 | 8.7 | 67.8 | 14.8 |
| 1 −3 3 | 2.0604 | 43.91 | 2 | 187.3 | 5.1 | 37.4 | 4.5 |
| 0 0 8 | 2.0556 | 44.02 | 2 | 208.5 | 6.2 | 53.8 | 9.3 |
| 3 1 5 | 2.0463 | 44.23 | 2 | 225.7 | 7.2 | 53.0 | 8.9 |
| 0 1 8 | 2.0356 | 44.47 | 2 | 183.1 | 4.7 | 42.2 | 5.6 |
| 2 3 3 | 2.0335 | 44.52 | 2 | 184.1 | 4.7 | 43.3 | 5.9 |
| 3 −1 4 | 2.0277 | 44.65 | 2 | 166.1 | 3.8 | 45.1 | 6.3 |
| 3 1 −2 | 2.0012 | 45.28 | 2 | 443.4 | 26.5 | 118.4 | 42.8 |
| 2 3 4 | 1.9797 | 45.80 | 2 | 154.2 | 3.1 | 44.2 | 5.8 |
| 1 1 −7 | 1.9692 | 46.06 | 2 | 177.9 | 4.1 | 14.8 | 0.7 |
| 3 2 0 | 1.9579 | 46.34 | 2 | 149.8 | 2.9 | 44.7 | 5.8 |
| 3 0 −3 | 1.9535 | 46.45 | 2 | 157.7 | 3.2 | 41.7 | 5.1 |
| 3 0 6 | 1.9461 | 46.63 | 2 | 215.0 | 5.8 | 59.1 | 10.1 |
| 1 3 6 | 1.9400 | 46.79 | 2 | 140.6 | 2.5 | 41.8 | 5.0 |
| 3 1 6 | 1.9359 | 46.90 | 2 | 176.2 | 3.9 | 50.2 | 7.2 |
| 3 −1 5 | 1.9338 | 46.95 | 2 | 378.3 | 17.7 | 107.2 | 32.9 |
| 0 1 −8 | 1.9253 | 47.17 | 2 | 213.2 | 5.6 | 65.8 | 12.3 |
| 1 2 −6 | 1.9248 | 47.18 | 2 | 81.3 | 0.8 | 49.7 | 7.0 |
| −2 1 6 | 1.9048 | 47.71 | 2 | 136.8 | 2.2 | 49.7 | 6.9 |
| 2 3 5 | 1.9040 | 47.73 | 2 | 211.2 | 5.3 | 55.2 | 8.5 |
| 0 2 −7 | 1.8844 | 48.26 | 2 | 290.3 | 9.8 | 88.6 | 21.5 |
| −1 2 7 | 1.8811 | 48.35 | 2 | 226.8 | 6.0 | 60.4 | 9.9 |
| 2 3 6 | 1.8139 | 50.26 | 2 | 297.6 | 9.4 | 94.2 | 22.7 |
| 3 2 6 | 1.8036 | 50.57 | 2 | 165.6 | 2.9 | 42.0 | 4.4 |
| 1 4 2 | 1.7960 | 50.80 | 2 | 207.3 | 4.5 | 56.5 | 8.0 |
| 2 −3 4 | 1.7693 | 51.62 | 2 | 205.0 | 4.2 | 47.3 | 5.5 |
| 1 2 −7 | 1.7536 | 52.11 | 2 | 172.1 | 2.9 | 53.3 | 6.8 |
| 2 −2 7 | 1.7534 | 52.12 | 2 | 176.3 | 3.0 | 50.5 | 6.1 |
| 1 −4 0 | 1.7378 | 52.62 | 2 | 177.4 | 3.0 | 54.0 | 6.9 |
| −1 4 1 | 1.7373 | 52.64 | 2 | 356.3 | 12.1 | 99.4 | 23.4 |
| 3 3 2 | 1.7349 | 52.72 | 2 | 188.7 | 3.4 | 41.8 | 4.1 |
| −2 3 4 | 1.7284 | 52.93 | 2 | 194.0 | 3.6 | 48.1 | 5.4 |
| −1 2 8 | 1.7197 | 53.22 | 2 | 200.2 | 3.7 | 74.8 | 13.0 |
| 1 −3 6 | 1.7137 | 53.42 | 2 | 95.3 | 0.8 | 47.7 | 5.2 |
| 4 1 3 | 1.7030 | 53.79 | 2 | 279.9 | 7.1 | 75.2 | 12.9 |
| 2 1 −7 | 1.6980 | 53.96 | 2 | 299.5 | 8.1 | 90.7 | 18.7 |
| 2 −3 5 | 1.6884 | 54.29 | 2 | 271.1 | 6.6 | 78.9 | 14.0 |
| 4 1 4 | 1.6797 | 54.59 | 2 | 195.7 | 3.4 | 68.8 | 10.6 |
| 0 4 −3 | 1.6743 | 54.78 | 2 | 160.5 | 2.2 | 46.5 | 4.8 |
| 2 4 0 | 1.6332 | 56.28 | 2 | 191.1 | 3.0 | 45.1 | 4.3 |
| 2 0 −8 | 1.6183 | 56.85 | 2 | 292.0 | 6.8 | 83.7 | 14.7 |
| 2 −3 6 | 1.6022 | 57.47 | 2 | 240.6 | 4.5 | 72.9 | 10.9 |
| −3 3 1 | 1.5981 | 57.63 | 2 | 163.8 | 2.1 | 44.6 | 4.1 |
| 0 4 6 | 1.5960 | 57.72 | 2 | 375.2 | 10.9 | 115.5 | 27.2 |
| 4 2 4 | 1.5876 | 58.05 | 2 | 171.9 | 2.3 | 47.5 | 4.6 |
| 4 2 5 | 1.5580 | 59.26 | 2 | 193.6 | 2.7 | 60.7 | 7.2 |
| 2 4 −2 | 1.5460 | 59.77 | 2 | 259.2 | 4.8 | 77.1 | 11.5 |
| 4 2 6 | 1.5169 | 61.04 | 2 | 115.7 | 0.9 | 54.8 | 5.6 |
| 4 −2 0 | 1.5099 | 61.35 | 2 | 145.6 | 1.4 | 51.6 | 5.0 |
| 2 1 11 | 1.4897 | 62.27 | 2 | 215.1 | 3.0 | 64.1 | 7.5 |
| −4 2 1 | 1.4853 | 62.48 | 2 | 192.2 | 2.4 | 56.6 | 5.8 |
| 2 1 12 | 1.3780 | 67.97 | 2 | 132.7 | 1.0 | 51.0 | 4.2 |
| 4 3 −2 | 1.3466 | 69.78 | 2 | 161.5 | 1.3 | 59.7 | 5.5 |

### Limits

As a test, six supercells were drawn from the harmonic phonons' own distribution of displacements, with zero-point motion. This is the rms force that the harmonic constants miss in them, as a share of the whole, at the first of 100, 300 and 600 K where it passes 40%. A large share need not shift an element's mean frequency much.

| T (K) | All atoms of F2 | Li | Al | Sc | Br | Pb |
| --- | --- | --- | --- | --- | --- | --- |
| 100 | 22% | 42% | 17% | 17% | 23% | 22% |
| 600 | 51% | 81% | 38% | 33% | 51% | 53% |

Texture, absorption, anomalous scattering and diffuse scattering are left out. Each ordering is periodic, so lines that come only from its order would be weaker, broader or absent in a disordered sample. In F2 51% of the rms force at 600 K isn't harmonic, so its values at that temperature and above are rough. For Li in F2 42% of the rms force isn't harmonic at 100 K, so that element's motion is rough from there. No separate long-range electric term is added to the phonons, so the splitting of longitudinal from transverse optical modes is missing at Γ and rough near it.

## Local structure and the atoms' vibrations of polymorph F2

The phonons here are calculated in the learned interatomic potential that was used for the structure search.

Total scattering and X-ray absorption fine structure see distances between atoms, blurred by vibration. Neighbours tend to move together, so the blur is less than their separate motions would give. For two atoms joined by the unit vector d, the mean square relative displacement is σ² = d·U₁·d + d·U₂·d − 2⟨(d·u₁)(d·u₂)⟩, where U is an atom's own mean square displacement and the last term is summed over all the phonons with their phases.

Polymorph F2's values are those of ordering F2-1 (P1, 26 atoms) alone. It stands for 100% of the weight at 300 K, which is its own and that of any other orderings that weren't calculated and are assigned to it. It is periodic, so disorder among the sites isn't included.

### Polymorph F2

The phonons are the learned potential's, from a supercell of 208 atoms and a mesh of 12×12×4 wave vectors. Distances are those of its static structure, with no thermal expansion.

#### Near contacts

Each row is a set of contacts that symmetry makes equal, in the first shell of its two elements. Two elements are listed if their shortest distance is within 1.25 times the larger of their nearest-neighbour distances. A shell ends at the widest gap in their distances that begins within 1.35 times the shortest. σ² is in Å². The last column is the share of the two atoms' separate motion at 300 K that their moving together removes.

| Pair | Length (Å) | In the primitive cell | σ² at 20 K | σ² at 100 K | σ² at 200 K | σ² at 300 K | σ² at 450 K | σ² at 600 K | Correlation |
| --- | --- | --- | --- | --- | --- | --- | --- | --- | --- |
| Li–Br | 2.539 | 1 | 0.0092 | 0.0101 | 0.0132 | 0.0174 | 0.0244 | 0.0318 | 73% |
| Li–Br | 2.619 | 1 | 0.0100 | 0.0118 | 0.0164 | 0.0223 | 0.0317 | 0.0415 | 63% |
| Li–Br | 2.621 | 1 | 0.0114 | 0.0132 | 0.0188 | 0.0258 | 0.0370 | 0.0486 | 73% |
| Li–Br | 2.621 | 1 | 0.0100 | 0.0119 | 0.0166 | 0.0225 | 0.0321 | 0.0420 | 63% |
| Li–Br | 2.659 | 1 | 0.0138 | 0.0165 | 0.0250 | 0.0350 | 0.0508 | 0.0669 | 72% |
| Li–Br | 2.742 | 1 | 0.0140 | 0.0174 | 0.0268 | 0.0377 | 0.0548 | 0.0723 | 44% |
| Li–Br | 2.744 | 1 | 0.0140 | 0.0175 | 0.0269 | 0.0378 | 0.0550 | 0.0726 | 43% |
| Li–Br | 2.790 | 1 | 0.0183 | 0.0258 | 0.0430 | 0.0619 | 0.0911 | 0.1206 | 37% |
| Li–Br | 2.800 | 1 | 0.0168 | 0.0277 | 0.0473 | 0.0684 | 0.1009 | 0.1337 | 36% |
| Li–Br | 2.841 | 1 | 0.0194 | 0.0293 | 0.0500 | 0.0725 | 0.1070 | 0.1418 | 27% |
| Li–Br | 2.915 | 1 | 0.0197 | 0.0364 | 0.0645 | 0.0942 | 0.1395 | 0.1852 | 19% |
| Al–Br | 2.286 | 1 | 0.0021 | 0.0022 | 0.0025 | 0.0031 | 0.0042 | 0.0053 | 95% |
| Al–Br | 2.287 | 1 | 0.0021 | 0.0022 | 0.0026 | 0.0031 | 0.0042 | 0.0054 | 94% |
| Al–Br | 2.298 | 1 | 0.0022 | 0.0022 | 0.0026 | 0.0032 | 0.0043 | 0.0055 | 95% |
| Al–Br | 2.302 | 1 | 0.0022 | 0.0023 | 0.0027 | 0.0033 | 0.0045 | 0.0057 | 94% |
| Al–Br | 2.303 | 1 | 0.0022 | 0.0023 | 0.0028 | 0.0034 | 0.0046 | 0.0059 | 93% |
| Al–Br | 2.304 | 1 | 0.0022 | 0.0023 | 0.0027 | 0.0034 | 0.0046 | 0.0059 | 94% |
| Al–Br | 2.321 | 1 | 0.0023 | 0.0024 | 0.0029 | 0.0036 | 0.0049 | 0.0063 | 94% |
| Al–Br | 2.331 | 1 | 0.0023 | 0.0024 | 0.0029 | 0.0036 | 0.0049 | 0.0063 | 94% |
| Sc–Br | 2.560 | 1 | 0.0024 | 0.0027 | 0.0037 | 0.0050 | 0.0072 | 0.0094 | 88% |
| Sc–Br | 2.564 | 1 | 0.0024 | 0.0027 | 0.0037 | 0.0051 | 0.0072 | 0.0094 | 89% |
| Sc–Br | 2.571 | 1 | 0.0024 | 0.0027 | 0.0038 | 0.0052 | 0.0074 | 0.0097 | 88% |
| Sc–Br | 2.574 | 1 | 0.0025 | 0.0028 | 0.0039 | 0.0053 | 0.0076 | 0.0099 | 87% |
| Sc–Br | 2.652 | 1 | 0.0028 | 0.0033 | 0.0048 | 0.0067 | 0.0097 | 0.0127 | 82% |
| Sc–Br | 2.657 | 1 | 0.0028 | 0.0033 | 0.0049 | 0.0068 | 0.0098 | 0.0129 | 82% |
| Sc–Br | 2.668 | 1 | 0.0028 | 0.0034 | 0.0051 | 0.0071 | 0.0102 | 0.0134 | 82% |
| Sc–Br | 2.674 | 1 | 0.0029 | 0.0035 | 0.0052 | 0.0072 | 0.0105 | 0.0138 | 81% |
| Sc–Br | 2.698 | 1 | 0.0029 | 0.0035 | 0.0053 | 0.0074 | 0.0107 | 0.0142 | 83% |
| Sc–Br | 2.700 | 1 | 0.0029 | 0.0035 | 0.0054 | 0.0075 | 0.0109 | 0.0143 | 83% |
| Sc–Br | 2.700 | 1 | 0.0029 | 0.0035 | 0.0053 | 0.0075 | 0.0108 | 0.0143 | 82% |
| Sc–Br | 2.706 | 1 | 0.0029 | 0.0036 | 0.0054 | 0.0076 | 0.0110 | 0.0145 | 82% |
| Pb–Br | 2.902 | 1 | 0.0026 | 0.0041 | 0.0073 | 0.0106 | 0.0157 | 0.0209 | 81% |
| Pb–Br | 2.930 | 1 | 0.0027 | 0.0045 | 0.0081 | 0.0118 | 0.0175 | 0.0233 | 77% |
| Pb–Br | 2.943 | 1 | 0.0027 | 0.0044 | 0.0077 | 0.0113 | 0.0168 | 0.0223 | 80% |
| Pb–Br | 2.953 | 1 | 0.0027 | 0.0043 | 0.0076 | 0.0112 | 0.0165 | 0.0220 | 76% |
| Pb–Br | 2.957 | 1 | 0.0028 | 0.0046 | 0.0082 | 0.0121 | 0.0179 | 0.0238 | 77% |
| Pb–Br | 2.962 | 1 | 0.0027 | 0.0044 | 0.0077 | 0.0113 | 0.0167 | 0.0222 | 76% |
| Pb–Br | 2.981 | 1 | 0.0028 | 0.0047 | 0.0085 | 0.0124 | 0.0184 | 0.0244 | 77% |
| Pb–Br | 2.989 | 1 | 0.0029 | 0.0050 | 0.0090 | 0.0132 | 0.0196 | 0.0260 | 76% |
| Pb–Br | 3.115 | 1 | 0.0034 | 0.0068 | 0.0125 | 0.0185 | 0.0275 | 0.0366 | 68% |
| Pb–Br | 3.144 | 1 | 0.0034 | 0.0066 | 0.0122 | 0.0181 | 0.0269 | 0.0358 | 67% |
| Pb–Br | 3.258 | 1 | 0.0039 | 0.0088 | 0.0167 | 0.0247 | 0.0369 | 0.0491 | 62% |
| Pb–Br | 3.385 | 1 | 0.0045 | 0.0105 | 0.0200 | 0.0296 | 0.0443 | 0.0589 | 47% |
| Pb–Br | 3.467 | 1 | 0.0051 | 0.0139 | 0.0268 | 0.0399 | 0.0597 | 0.0795 | 46% |
| Pb–Br | 3.484 | 1 | 0.0047 | 0.0120 | 0.0231 | 0.0343 | 0.0512 | 0.0682 | 39% |

Where a shell is narrow, a measurement sees its thermal σ² and the static variance of its lengths added together. By kind, and split at any gap of over 0.2 Å, these are:

| Pair | Contacts in the primitive cell | Mean length (Å) | Static variance (Å²) | Thermal σ² at 20 K (Å²) | At 300 K | Range of lengths (Å) | Range of σ² at 300 K |
| --- | --- | --- | --- | --- | --- | --- | --- |
| Li–Br | 11 | 2.717 | 0.0119 | 0.0142 | 0.0450 | 2.539 to 2.915 | 0.0174 to 0.0942 |
| Al–Br | 8 | 2.304 | 0.0002 | 0.0022 | 0.0034 | 2.286 to 2.331 | 0.0031 to 0.0036 |
| Sc–Br | 12 | 2.644 | 0.0032 | 0.0027 | 0.0065 | 2.560 to 2.706 | 0.0050 to 0.0076 |
| Pb–Br | 14 | 3.105 | 0.0407 | 0.0033 | 0.0185 | 2.902 to 3.484 | 0.0106 to 0.0399 |

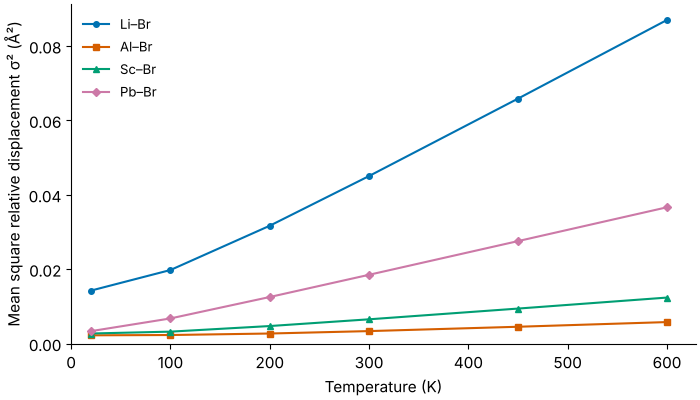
The mean σ² of each kind of near contact in F2. A stiff bond has a small value that rises slowly.

#### Pair distribution

Every pair within 13.5 Å adds a Gaussian of variance σ² at its distance. With ρᵢⱼ(r) the pairs of two elements per Å and per atom, each counted from both of its atoms, ρ the atoms per Å³ and w an element's weight, G(r) = Σ wᵢ·wⱼ·ρᵢⱼ(r)/(⟨w⟩²·r) − 4πr·ρ. Here ρ = 1/30.581. For X-rays w is taken as the atomic number, and for neutrons it is the natural element's scattering length in pymatgen's table. That length is negative for Li, whose pairs with the other elements give negative peaks. At 300 K, in 1/Å²:

| r (Å) | X-rays | neutrons |
| --- | --- | --- |
| 1.20 | −0.49 | −0.49 |
| 1.30 | −0.53 | −0.53 |
| 1.40 | −0.58 | −0.58 |
| 1.50 | −0.62 | −0.62 |
| 1.60 | −0.66 | −0.66 |
| 1.70 | −0.70 | −0.70 |
| 1.80 | −0.74 | −0.74 |
| 1.90 | −0.78 | −0.78 |
| 2.00 | −0.82 | −0.82 |
| 2.10 | −0.86 | −0.86 |
| 2.20 | −0.73 | −0.69 |
| 2.30 | −0.21 | 0.02 |
| 2.40 | −0.74 | −0.70 |
| 2.50 | −0.61 | −0.03 |
| 2.60 | −0.15 | 1.33 |
| 2.70 | −0.15 | 1.05 |
| 2.80 | −0.01 | 0.00 |
| 2.90 | 0.75 | −0.09 |
| 3.00 | 0.82 | −0.09 |
| 3.10 | 0.03 | −0.55 |
| 3.20 | −0.49 | −0.85 |
| 3.30 | −0.64 | −0.92 |
| 3.40 | −0.54 | −0.77 |
| 3.50 | −0.01 | −0.20 |
| 3.60 | 1.04 | 0.90 |
| 3.70 | 2.04 | 1.93 |
| 3.80 | 2.25 | 2.22 |
| 3.90 | 1.74 | 1.92 |
| 4.00 | 1.08 | 1.40 |
| 4.10 | 0.49 | 0.67 |
| 4.20 | −0.03 | −0.08 |
| 4.30 | −0.43 | −0.59 |
| 4.40 | −0.70 | −0.85 |
| 4.50 | −0.85 | −0.93 |
| 4.60 | −0.84 | −0.81 |
| 4.70 | −0.70 | −0.56 |
| 4.80 | −0.53 | −0.34 |
| 4.90 | −0.40 | −0.24 |
| 5.00 | −0.35 | −0.22 |
| 5.10 | −0.32 | −0.18 |
| 5.20 | −0.26 | −0.08 |
| 5.30 | −0.35 | −0.15 |
| 5.40 | −0.65 | −0.51 |
| 5.50 | −0.86 | −0.82 |
| 5.60 | −0.90 | −0.99 |
| 5.70 | −0.84 | −1.03 |
| 5.80 | −0.71 | −0.93 |
| 5.90 | −0.54 | −0.67 |
| 6.00 | −0.30 | −0.30 |
| 6.10 | 0.03 | 0.07 |
| 6.20 | 0.36 | 0.39 |
| 6.30 | 0.62 | 0.66 |
| 6.40 | 0.78 | 0.88 |
| 6.50 | 0.87 | 0.98 |
| 6.60 | 0.89 | 0.96 |
| 6.70 | 0.80 | 0.86 |
| 6.80 | 0.65 | 0.73 |
| 6.90 | 0.48 | 0.58 |
| 7.00 | 0.41 | 0.51 |
| 7.10 | 0.46 | 0.56 |
| 7.20 | 0.57 | 0.63 |
| 7.30 | 0.60 | 0.60 |
| 7.40 | 0.49 | 0.43 |
| 7.50 | 0.27 | 0.20 |
| 7.60 | 0.04 | 0.03 |
| 7.70 | −0.17 | −0.07 |
| 7.80 | −0.32 | −0.12 |
| 7.90 | −0.40 | −0.15 |
| 8.00 | −0.40 | −0.18 |

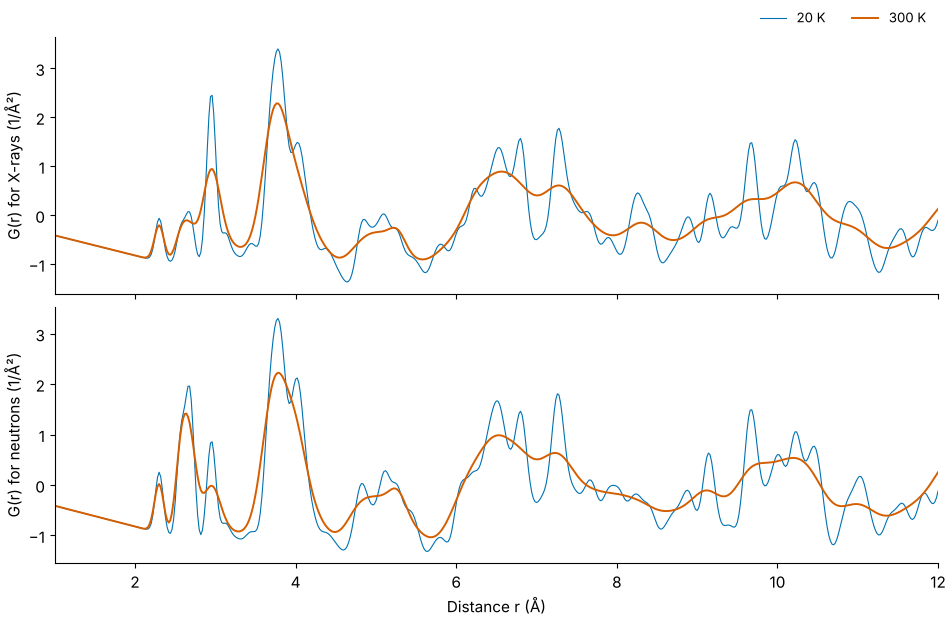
The reduced pair distribution function of F2 at 20 and 300 K, weighted for X-rays and for neutrons. The peaks' widths come from harmonic vibration alone, with no instrument's blur.

#### Kinetic energies and isotopes

An atom's kinetic energy K is half of its share of every mode's energy, and its mean force constant is its mass times its mean square angular frequency. K exceeds the classical 3kT/2 by an amount that, when hot, goes as the force constant over the mass, so among one element's sites the stiffest draws the heavy isotopes most. Modes too soft to count elsewhere are given their classical energy here. For a nominal isotope one unit heavier than the element's mean mass m, whether or not it has one, ln β = (K/kT − 3/2)/(m + 1), to first order in the mass. For the first site below at 300 K that is (42.897/25.852 − 1.5)/(6.94 + 1) = 20.07×10⁻³. Between two phases at equilibrium the difference of their 1000 ln β is the vibrational part of the fractionation, per thousand. In the heaviest elements the nucleus's size matters more.

| Element | Atoms | Nearest neighbour (Å) | K at 20 K (meV) | K at 300 K | K at 600 K | Force constant (N/m) | 1000 ln β at 300 K | At 600 K |
| --- | --- | --- | --- | --- | --- | --- | --- | --- |
| Li | 1 | 2.539 | 21.143 | 42.897 | 79.660 | 23 | 20.07 | 5.13 |
| Li | 1 | 2.619 | 20.275 | 42.615 | 79.513 | 22 | 18.69 | 4.77 |
| Al | 1 | 2.286 | 32.475 | 48.476 | 82.628 | 220 | 13.41 | 3.51 |
| Al | 1 | 2.287 | 32.357 | 48.379 | 82.574 | 218 | 13.27 | 3.47 |
| Sc | 1 | 2.560 | 20.723 | 42.880 | 79.649 | 150 | 3.45 | 0.88 |
| Sc | 1 | 2.564 | 20.707 | 42.869 | 79.643 | 150 | 3.44 | 0.88 |
| Br | 1 | 2.304 | 9.576 | 40.010 | 78.186 | 80 | 0.59 | 0.15 |
| Br | 1 | 2.571 | 9.628 | 39.792 | 78.068 | 65 | 0.48 | 0.12 |
| Br | 1 | 2.564 | 9.543 | 39.781 | 78.062 | 64 | 0.48 | 0.12 |
| Br | 1 | 2.619 | 10.135 | 39.790 | 78.066 | 65 | 0.48 | 0.12 |
| Br | 1 | 2.700 | 10.610 | 39.900 | 78.121 | 72 | 0.54 | 0.14 |
| Br | 1 | 2.286 | 9.367 | 40.048 | 78.208 | 83 | 0.61 | 0.16 |
| Br | 1 | 2.303 | 9.321 | 39.925 | 78.143 | 75 | 0.55 | 0.14 |
| Br | 1 | 2.652 | 9.931 | 39.767 | 78.054 | 63 | 0.47 | 0.12 |
| Br | 1 | 2.321 | 9.447 | 39.963 | 78.161 | 77 | 0.57 | 0.14 |
| Br | 1 | 2.560 | 9.774 | 39.815 | 78.080 | 67 | 0.50 | 0.13 |
| Br | 1 | 2.574 | 9.781 | 39.809 | 78.077 | 66 | 0.49 | 0.12 |
| Br | 1 | 2.287 | 9.386 | 39.981 | 78.173 | 79 | 0.58 | 0.15 |
| Br | 1 | 2.657 | 9.951 | 39.771 | 78.056 | 63 | 0.47 | 0.12 |
| Br | 1 | 2.331 | 9.336 | 39.942 | 78.150 | 76 | 0.56 | 0.14 |
| Br | 1 | 2.298 | 9.310 | 39.989 | 78.176 | 79 | 0.58 | 0.15 |
| Br | 1 | 2.698 | 10.596 | 39.896 | 78.120 | 72 | 0.53 | 0.13 |
| Br | 1 | 2.621 | 10.128 | 39.793 | 78.067 | 65 | 0.49 | 0.12 |
| Br | 1 | 2.302 | 9.584 | 40.006 | 78.184 | 80 | 0.59 | 0.15 |
| Pb | 1 | 2.902 | 6.065 | 39.178 | 77.757 | 66 | 0.07 | 0.02 |
| Pb | 1 | 2.930 | 6.017 | 39.167 | 77.752 | 64 | 0.07 | 0.02 |

### Limits

As a test, six supercells were drawn from the harmonic phonons' own distribution of displacements, with zero-point motion. This is the rms force that the harmonic constants miss in them, as a share of the whole, at the first of 100, 300 and 600 K where it passes 40%. A large share need not shift an element's mean frequency much.

| T (K) | All atoms of F2 | Li | Al | Sc | Br | Pb |
| --- | --- | --- | --- | --- | --- | --- |
| 100 | 22% | 42% | 17% | 17% | 23% | 22% |
| 600 | 51% | 81% | 38% | 33% | 51% | 53% |

The motion is harmonic, so the peaks are symmetric. These values have no error bar of their own. In F2 51% of the rms force at 600 K isn't harmonic, so its values at that temperature and above are rough. For Li in F2 42% of the rms force isn't harmonic at 100 K, so that element's motion is rough from there. No separate long-range electric term is added to the phonons, so the splitting of longitudinal from transverse optical modes is missing at Γ and rough near it.

## Optical properties of LiScAlPbBr9 in polymorph F2

Values are for ordering F2-1 (P1) alone. It stands for 100% of this polymorph's weight at 300 K, which includes any orderings that have no DFT of their own.

#### Set-up

The cell has 26 atoms, and these vectors in Å, which fix the axes x, y and z and all fractional coordinates: a₁ = (6.8411, -0.0007, -0.0039); a₂ = (0.4036, 7.2676, -0.0047); a₃ = (3.3763, 1.7543, 16.2043). The ground state is that of r²SCAN+rVV10 in VASP, at 600 eV on a 4×3×2 mesh, with 192 valence electrons.

```
       N       E                     dE             d eps       ncg     rms          rms(c)
DAV:   1    -0.433863734821E+03   -0.43386E+03   -0.45298E+00  4416   0.111E+01    0.249E+00
DAV:   2    -0.433884284211E+03   -0.20549E-01   -0.41231E-01  5896   0.409E+00    0.187E+00
DAV:   3    -0.433883833601E+03    0.45061E-03   -0.12172E-01  4856   0.151E+00    0.351E-01
DAV:   4    -0.433882993586E+03    0.84002E-03   -0.19071E-02  5472   0.707E-01    0.285E-01
DAV:   5    -0.433882449099E+03    0.54449E-03   -0.31237E-03  5384   0.247E-01    0.185E-01
DAV:   6    -0.433882480790E+03   -0.31691E-04   -0.78739E-04  5440   0.122E-01    0.569E-02
DAV:   7    -0.433882538114E+03   -0.57323E-04   -0.97823E-05  4728   0.574E-02    0.303E-02
DAV:   8    -0.433882549173E+03   -0.11059E-04   -0.91582E-06  2688   0.261E-02    0.158E-02
DAV:   9    -0.433882545731E+03    0.34415E-05   -0.42909E-06  2648   0.271E-02
   1 F= -.43388255E+03 E0= -.43388255E+03  d E =-.144554-118
```

Its density was then held while many empty bands were found on other meshes. ε₂ is the sum of the squared dipoles of all the vertical transitions at each energy, integrated by tetrahedra, and ε₁ follows from it by the Kramers–Kronig relation. This treats electrons and holes as independent, so it has no excitons, no local fields and no transitions that need a phonon. These are the optical run's main settings.

```
ENCUT = 600
NBANDS = 326
ISMEAR = -5
SIGMA = 0.03
METAGGA = R2SCAN
LUSE_VDW = True
BPARAM = 11.95
CPARAM = 0.0093
ICHARG = 11
LOPTICS = True
OMEGAMAX = 120
NEDOS = 12001
CSHIFT = 1e-06
```

#### Convergence

On the 3×3×1 mesh VASP's real part begins with the static tensor:

```
  frequency dependent      REAL DIELECTRIC FUNCTION (independent particle, no local field effects) density-density
     E(ev)        X           Y           Z          XY          YZ          ZX
    0.000000    4.070040    3.973649    4.026504   -0.001502   -0.055223   -0.014499
```

On the 4×4×2 mesh VASP's real part begins with the static tensor:

```
  frequency dependent      REAL DIELECTRIC FUNCTION (independent particle, no local field effects) density-density
     E(ev)        X           Y           Z          XY          YZ          ZX
    0.000000    4.018266    3.934049    3.954868   -0.003618   -0.053458   -0.022140
```

| Mesh | Distinct points | Bands | Complete to (eV) | Least direct gap (eV) | ε₁(0) along x | Along y | Along z | Mean |
| --- | --- | --- | --- | --- | --- | --- | --- | --- |
| 3×3×1 | 5 | 336 | 25.38 | 3.532 | 4.070 | 3.974 | 4.027 | 4.023 |
| 4×4×2 | 20 | 336 | 25.33 | 3.532 | 4.018 | 3.934 | 3.955 | 3.969 |

A run is complete up to its top band's lowest level, measured from the valence top. VASP rounds the number of bands up to suit its processors, so two meshes can have unlike numbers. The finer mesh is the one used from here on. As a check, the static limit was also summed directly from the dipoles at the mesh's points, as ε = 1 + (8π e²/V) Σ w r²/ΔE, where r² is the squared dipole as a mean over x, y and z, with e² = 14.400 eV Å, V = 805.81 Å³ and w each point's weight with its spins. That gives 3.968, against 3.969 from VASP. Up to 23 eV, where both runs are complete, this sum is 3.928 on the coarser mesh and 3.927 on the finer. The table shows how this sum and the oscillator strengths build up with the transitions' energy.

| Up to (eV) | ε₁(0) so far | Electrons' worth of strength |
| --- | --- | --- |
| 4 | 1.121 | 1.03 |
| 5 | 1.412 | 4.56 |
| 6 | 2.051 | 15.77 |
| 7 | 2.338 | 22.75 |
| 8 | 2.562 | 30.14 |
| 9 | 2.812 | 40.74 |
| 10 | 3.076 | 54.68 |
| 11 | 3.308 | 69.57 |
| 12 | 3.502 | 84.54 |
| 14 | 3.710 | 104.65 |
| 16 | 3.801 | 116.45 |
| 18 | 3.856 | 125.65 |
| 20 | 3.892 | 133.19 |
| 22 | 3.920 | 140.33 |
| 24 | 3.933 | 144.31 |
| 26 | 3.941 | 147.37 |
| 28 | 3.945 | 148.78 |
| 30 | 3.946 | 149.34 |
| all | 3.968 | 165.89 |

A complete set of bands would give about the cell's 192 electrons, so 26 are missing, all in transitions above 25.33 eV. One electron's strength at the energy ΔE adds (4π e² ħ²/mV)/ΔE² = 1.71 eV²/ΔE² to the static permittivity. So the permittivity here is too low, by at most 26 × 1.71/25.33² = 0.07, and by less as far as those transitions lie higher.

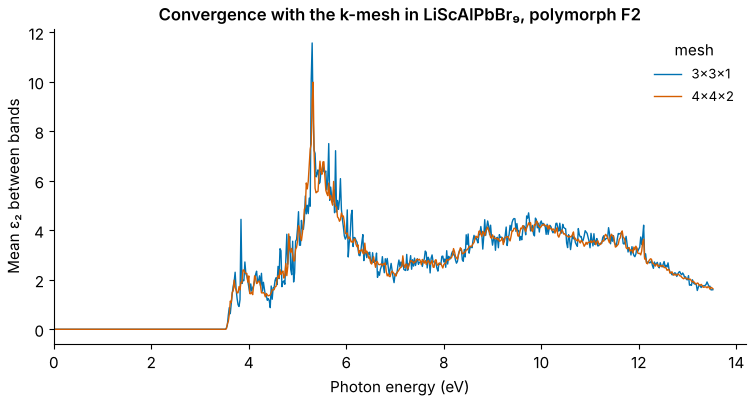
The mean ε₂ of transitions between bands on each k-mesh, as calculated, with no shift and no further smoothing.

#### The gap

The band edges were sought on the finer mesh and in a further run at the held density, at Γ and at the band edges' own points. These are VASP's levels in eV round the gap, where the edges and the least direct gap lie.

```
 k-point     1 :       0.0000    0.0000    0.0000
  band No.  band energies     occupation
     95      -0.4941      2.00000
     96      -0.3986      2.00000
     97       3.1331      0.00000
     98       3.1716      0.00000
 k-point     2 :       0.5000    0.0000    0.0000
  band No.  band energies     occupation
     95      -0.6204      2.00000
     96      -0.5613      2.00000
     97       3.0881      0.00000
     98       3.1394      0.00000
```

So r²SCAN+rVV10 has the valence top at Γ and the conduction bottom at (0.5, 0, 0), and its gap is 3.0881 − (-0.3986) = 3.487 eV. The least direct gap is 3.532 eV, at Γ.

A semilocal functional tends to make gaps too narrow, so the levels were calculated again in the hybrid HSE06. A gap needs fewer k-points than a spectrum does. It was run at 500 eV on a 2×2×1 mesh, with the band edges' own points added at no weight where the mesh lacks them. r²SCAN was run first with the same settings and no rVV10, to give the starting orbitals and a gap to compare with.

```
 k-point     1 :       0.0000    0.0000    0.0000
  band No.  band energies     occupation
     95      -0.4872      2.00000
     96      -0.3941      2.00000
     97       3.1478      0.00000
     98       3.1839      0.00000
 k-point     2 :       0.5000    0.0000    0.0000
  band No.  band energies     occupation
     95      -0.6153      2.00000
     96      -0.5542      2.00000
     97       3.1031      0.00000
     98       3.1527      0.00000
```

Its gap is 3.1031 − (-0.3941) = 3.497 eV, and its least direct gap among these few points 3.542 eV. The hybrid then took these settings and cycles.

```
ENCUT = 500
NBANDS = 120
GGA = PE
LHFCALC = True
HFSCREEN = 0.20787
PRECFOCK = Fast
```

```
       N       E                     dE             d eps       ncg     rms          rms(c)
DAV:   1    -0.123932814531E+03   -0.12393E+03   -0.75051E+00  1624   0.246E+01    0.684E+00
DAV:   2    -0.123889769786E+03    0.43045E-01   -0.29062E-01  1576   0.342E+00    0.690E+00
DAV:   3    -0.123834985734E+03    0.54784E-01   -0.86503E-02  1696   0.241E+00    0.579E+00
DAV:   4    -0.123817317331E+03    0.17668E-01   -0.30362E-02  1452   0.140E+00    0.464E+00
DAV:   5    -0.123811248354E+03    0.60690E-02   -0.10450E-02  1056   0.798E-01    0.360E+00
DAV:   6    -0.123809101217E+03    0.21471E-02   -0.55030E-03  1140   0.486E-01    0.273E+00
DAV:   7    -0.123808333426E+03    0.76779E-03   -0.16194E-03   764   0.298E-01    0.206E+00
DAV:   8    -0.123808026132E+03    0.30729E-03   -0.73623E-04   616   0.239E-01    0.154E+00
DAV:   9    -0.123807897008E+03    0.12912E-03   -0.39583E-04   556   0.199E-01
   1 F= -.12380790E+03 E0= -.12380790E+03  d E =-.305816E-13
```

These are its levels at every point that was run.

```
 k-point     1 :       0.0000    0.0000    0.0000
  band No.  band energies     occupation
     95      -0.8958      2.00000
     96      -0.7502      2.00000
     97       3.6415      0.00000
     98       3.7113      0.00000
 k-point     2 :       0.5000    0.0000    0.0000
  band No.  band energies     occupation
     95      -1.0133      2.00000
     96      -0.9784      2.00000
     97       3.5975      0.00000
     98       3.6679      0.00000
 k-point     3 :       0.0000    0.5000    0.0000
  band No.  band energies     occupation
     95      -0.9488      2.00000
     96      -0.8480      2.00000
     97       3.6427      0.00000
     98       3.6969      0.00000
 k-point     4 :       0.5000    0.5000    0.0000
  band No.  band energies     occupation
     95      -0.9291      2.00000
     96      -0.8811      2.00000
     97       3.6140      0.00000
     98       3.6680      0.00000
```

The valence top lies at Γ and the conduction bottom at (0.5, 0, 0), so the gap is 3.5975 − (-0.7502) = 4.348 eV. Among these points the least direct gap is 4.392 eV, at Γ. At the same settings the hybrid thus changes the gap by +0.850 eV. Those settings, with no rVV10, a lower cutoff and fewer points, take the gap from r²SCAN+rVV10's 3.487 to 3.497 eV, which no error bar here covers. Against the gap of the spectrum's own bands, HSE06's lies 4.3477 − 3.4867 = 0.8610 eV higher. Moving all their empty levels up by that puts their least direct gap at 3.532 + 0.861 = 4.39 eV.

For an error bar both were run again on a 1×1×1 mesh. First r²SCAN, then HSE06:

```
 k-point     1 :       0.0000    0.0000    0.0000
  band No.  band energies     occupation
     95      -0.4915      2.00000
     96      -0.3972      2.00000
     97       3.1351      0.00000
     98       3.1743      0.00000
 k-point     2 :       0.5000    0.0000    0.0000
  band No.  band energies     occupation
     95      -0.6224      2.00000
     96      -0.5574      2.00000
     97       3.0873      0.00000
     98       3.1493      0.00000
```

```
 k-point     1 :       0.0000    0.0000    0.0000
  band No.  band energies     occupation
     95      -0.9430      2.00000
     96      -0.7914      2.00000
     97       3.6503      0.00000
     98       3.7279      0.00000
 k-point     2 :       0.5000    0.0000    0.0000
  band No.  band energies     occupation
     95      -0.9987      2.00000
     96      -0.9432      2.00000
     97       3.5767      0.00000
     98       3.6682      0.00000
```

Here the gaps are 3.0873 − (-0.3972) = 3.484 eV and 3.5767 − (-0.7914) = 4.368 eV, so the hybrid's change is +0.884 eV. HSE06's gaps on the two meshes differ by |4.3477 − 4.3681| = 0.0204 eV.

Heavy atoms' orbitals make up part of the band edges, so r²SCAN was also run with spinors and spin–orbit coupling, self-consistently on a 2×2×1 mesh with the band edges' own points added. Without the coupling it gave edges that are already printed above. These are the edges with it, where each level holds one electron.

```
 k-point     1 :       0.0000    0.0000    0.0000
  band No.  band energies     occupation
    189      -0.4557      1.00000
    190      -0.4557      1.00000
    191      -0.3365      1.00000
    192      -0.3365      1.00000
    193       3.0829      0.00000
    194       3.0829      0.00000
    195       3.0959      0.00000
    196       3.0959      0.00000
 k-point     2 :       0.5000    0.0000    0.0000
  band No.  band energies     occupation
    189      -0.5363      1.00000
    190      -0.5363      1.00000
    191      -0.5034      1.00000
    192      -0.5034      1.00000
    193       3.0079      0.00000
    194       3.0080      0.00000
    195       3.0661      0.00000
    196       3.0661      0.00000
```

The gap goes from 3.1031 − (-0.3941) = 3.497 eV to 3.0079 − (-0.3365) = 3.344 eV, a change of -0.153 eV. Added to HSE06's gap, that gives 4.19 eV. The spectrum below leaves the coupling out.

#### Which transitions are allowed

A transition's oscillator strength along an axis is f = ΔE |r|² / (ħ²/2m), with r the dipole between its two states, read from VASP's file WAVEDER. It is added up over degenerate levels, for one spin. ħ²/2m is 3.810 eV Å². Here and below, physical constants are CODATA's. V1 is the highest filled band and C1 the lowest empty one. Here a transition counts as allowed if f reaches 0.05 along some axis, as forbidden if it stays under 0.001, and as weak in between. These are the lowest at the points of the further run, among those from at most the 11 highest filled bands to at most the 7 lowest empty ones, with r²SCAN+rVV10's own energies.

At Γ:

| ΔE (eV) | From | To | r² along x, y, z (Å²) | f along x | f along y | f along z | Kind |
| --- | --- | --- | --- | --- | --- | --- | --- |
| 3.532 | V1 (Br p 84% and Pb s 14%) | C1 (Sc d 87%) | 0.1207, 0.0240, 0.0436 | 0.1119 | 0.0222 | 0.0405 | allowed |
| 3.570 | V1 (Br p 84% and Pb s 14%) | C2 (Sc d 89%) | 0.0000, 0.0008, 0.0002 | 0.0000 | 0.0008 | 0.0002 | forbidden |
| 3.627 | V2 (Br p 92%) | C1 (Sc d 87%) | 0.0029, 0.0010, 0.0014 | 0.0028 | 0.0009 | 0.0013 | weak |
| 3.644 | V1 (Br p 84% and Pb s 14%) | C3 (Sc d 89%) | 0.0020, 0.0017, 0.0037 | 0.0019 | 0.0016 | 0.0035 | weak |
| 3.666 | V2 (Br p 92%) | C2 (Sc d 89%) | 0.0188, 0.0694, 0.0221 | 0.0181 | 0.0667 | 0.0213 | allowed |
| 3.683 | V1 (Br p 84% and Pb s 14%) | C4 (Sc d 91%) | 0.1534, 0.0000, 0.0062 | 0.1483 | 0.0000 | 0.0060 | allowed |
| 3.718 | V1 (Br p 84% and Pb s 14%) | C5 (Sc d 89%) | 0.0003, 0.0606, 0.0274 | 0.0003 | 0.0592 | 0.0267 | allowed |
| 3.740 | V2 (Br p 92%) | C3 (Sc d 89%) | 0.0474, 0.0230, 0.0376 | 0.0465 | 0.0226 | 0.0369 | weak |
| 3.779 | V2 (Br p 92%) | C4 (Sc d 91%) | 0.0000, 0.0019, 0.0058 | 0.0000 | 0.0018 | 0.0057 | weak |
| 3.784 | V3 (Br p 98%) | C1 (Sc d 87%) | 0.0001, 0.0095, 0.0251 | 0.0001 | 0.0095 | 0.0250 | weak |
| 3.813 | V2 (Br p 92%) | C5 (Sc d 89%) | 0.0000, 0.0007, 0.0002 | 0.0000 | 0.0008 | 0.0002 | forbidden |
| 3.822 | V3 (Br p 98%) | C2 (Sc d 89%) | 0.0005, 0.0006, 0.0008 | 0.0005 | 0.0006 | 0.0008 | forbidden |

At (0.5, 0, 0):

| ΔE (eV) | From | To | r² along x, y, z (Å²) | f along x | f along y | f along z | Kind |
| --- | --- | --- | --- | --- | --- | --- | --- |
| 3.649 | V1 (Br p 99%) | C1 (Sc d 87%) | 0.0235, 0.0075, 0.0000 | 0.0225 | 0.0071 | 0.0000 | weak |
| 3.701 | V1 (Br p 99%) | C2 (Sc d 89%) | 0.0017, 0.0039, 0.0000 | 0.0017 | 0.0038 | 0.0000 | weak |
| 3.708 | V2 (Br p 88%) | C1 (Sc d 87%) | 0.0481, 0.0053, 0.0060 | 0.0468 | 0.0052 | 0.0058 | weak |
| 3.723 | V1 (Br p 99%) | C3 (Sc d 86%) | 0.0009, 0.0008, 0.0036 | 0.0009 | 0.0007 | 0.0035 | weak |
| 3.728 | V3 (Br p 89%) | C1 (Sc d 87%) | 0.0783, 0.0122, 0.0061 | 0.0766 | 0.0119 | 0.0059 | allowed |
| 3.760 | V2 (Br p 88%) | C2 (Sc d 89%) | 0.0228, 0.0141, 0.0046 | 0.0225 | 0.0140 | 0.0046 | weak |
| 3.766 | V4 (Br p 83% and Pb s 14%) | C1 (Sc d 87%) | 0.0808, 0.0109, 0.0084 | 0.0798 | 0.0108 | 0.0083 | allowed |
| 3.776 | V1 (Br p 99%) | C4 (Sc d 86%) | 0.0003, 0.0000, 0.0001 | 0.0003 | 0.0000 | 0.0001 | forbidden |
| 3.780 | V3 (Br p 89%) | C2 (Sc d 89%) | 0.0362, 0.0010, 0.0210 | 0.0359 | 0.0010 | 0.0208 | weak |
| 3.783 | V2 (Br p 88%) | C3 (Sc d 86%) | 0.0021, 0.0147, 0.0965 | 0.0021 | 0.0146 | 0.0958 | allowed |
| 3.803 | V3 (Br p 89%) | C3 (Sc d 86%) | 0.0033, 0.1261, 0.0019 | 0.0033 | 0.1258 | 0.0019 | allowed |
| 3.817 | V4 (Br p 83% and Pb s 14%) | C2 (Sc d 89%) | 0.0226, 0.0291, 0.0410 | 0.0227 | 0.0292 | 0.0411 | weak |

The lowest transition, at Γ, goes from Br p 84% and Pb s 14% to Sc d 87%. It is allowed, with f = 0.112 along x.

#### The spectrum

These are rows of VASP's imaginary part, every 0.1 eV and then every 0.5, on the 4×4×2 mesh, from just under the gap, before any shift.

```
  frequency dependent IMAGINARY DIELECTRIC FUNCTION (independent particle, no local field effects) density-density
     E(ev)      X         Y         Z        XY        YZ        ZX
    3.300000    0.000000    0.000000    0.000000    0.000000    0.000000    0.000000
    3.400000    0.000000    0.000000    0.000000    0.000000    0.000000    0.000000
    3.500000    0.000000    0.000000    0.000000    0.000000    0.000000    0.000000
    3.600000    0.985053    0.183196    0.292749   -0.078057   -0.107396    0.323594
    3.700000    4.547394    0.916850    1.177342    0.356059    0.028643    1.244916
    3.800000    3.396031    0.711080    1.539632    0.239301   -0.056702   -0.350086
    3.900000    3.375558    2.178492    1.691606    1.137475    0.099792    0.543905
    4.000000    1.340897    2.263562    3.567734    0.819149   -0.475468    0.069207
    4.100000    1.205175    1.995846    2.327948    0.212647   -0.148620    0.097532
    4.200000    1.450074    2.089078    2.304661   -0.484009   -0.260247    0.289868
    4.300000    1.605642    1.174032    1.867938   -0.313830   -0.124346    0.073554
    4.400000    1.751806    0.974191    1.229990   -0.364301    0.087535    0.175664
    4.500000    1.291901    1.783556    1.663970    0.006593   -0.087105    0.233341
    4.600000    2.127584    2.481960    2.044841    0.197666   -0.087438    0.255141
    4.700000    2.272071    2.237756    2.535616    0.143794   -0.206568    0.500598
    4.800000    2.010317    3.303543    1.863069    0.467097   -0.392504    0.106348
    4.900000    2.861309    3.085972    3.123012    0.629737   -0.383574   -0.206628
    5.000000    3.671106    3.135725    3.913512    0.651820   -0.695758   -0.617863
    5.100000    3.850035    4.022951    4.105293    0.383349   -0.264721    0.133234
    5.200000    5.624352    5.887308    5.077094   -1.400674    0.305519   -0.998486
    5.300000   12.678371    6.098548    7.777248   -2.971188    0.982843   -4.011325
    5.400000    5.376194    5.975203    5.334488   -0.579137   -0.400823   -0.592478
    5.500000    6.135473    6.556142    5.748628   -0.573338    0.045876   -0.434246
    5.600000    5.200032    5.823015    5.532880    0.552825    0.002127    0.105386
    5.700000    4.523460    5.520474    5.290244    0.547249   -0.399758    0.379181
    5.800000    5.368174    4.700955    4.785490    0.259896   -0.285562   -0.090775
    5.900000    4.676317    4.831825    4.953892    0.458924   -0.452550    0.328253
    6.000000    3.695194    3.342030    4.600083    0.051949   -0.233659   -0.092172
    6.100000    3.296552    2.988835    4.098194   -0.110725   -0.182820    0.018908
    6.200000    3.355037    3.273291    3.510304   -0.249866    0.269778    0.320658
    6.300000    3.448477    2.768243    3.173928    0.048490   -0.180919    0.148471
    6.400000    3.363610    2.630777    3.096403   -0.289720   -0.038435   -0.257591
    6.500000    2.895902    2.426506    2.584680   -0.395433    0.115595   -0.253698
    6.600000    2.538717    2.393627    2.377691   -0.225220    0.068466   -0.239762
    6.700000    2.885968    2.405990    2.526505   -0.218954   -0.007424   -0.282860
    6.800000    3.491445    2.394207    2.512417   -0.091518   -0.152302    0.101171
    6.900000    1.896863    2.270232    2.008699    0.061411   -0.160400    0.021725
    7.000000    1.977126    2.348823    2.223907    0.061851    0.029700   -0.058644
    7.100000    2.102389    2.815072    2.552255   -0.156892   -0.069699    0.121151
    7.200000    1.951913    2.799446    2.694334   -0.012051   -0.069214    0.213073
    7.300000    2.468424    2.811827    2.810373    0.025483   -0.033655    0.040530
    7.400000    2.702037    2.752938    2.737215    0.150503   -0.113826    0.005012
    7.500000    2.928234    2.839947    2.747213    0.065509   -0.040861    0.045584
    7.600000    2.880416    2.348701    2.705111   -0.181183   -0.094501   -0.058852
    7.700000    2.784663    2.548428    2.795060   -0.128380   -0.087568   -0.011481
    7.800000    2.264367    2.207855    2.957004    0.054637   -0.240924   -0.026448
    7.900000    2.306885    2.203427    3.417777    0.081992   -0.231049   -0.167176
    8.000000    2.308966    2.610236    2.976843    0.215269   -0.112961   -0.015007
    8.100000    2.691964    2.679972    2.924954    0.262452   -0.290408   -0.075686
    8.200000    3.128015    3.259946    3.424742    0.286938   -0.176708   -0.091076
    8.300000    3.109310    3.094527    2.782258    0.128395   -0.190389   -0.021097
    8.400000    3.346496    2.850217    2.998088   -0.189605    0.014180   -0.037355
    8.500000    3.622341    3.140287    3.055171   -0.183994   -0.022772    0.164104
    8.600000    3.784438    3.419922    3.365838   -0.045166    0.118661    0.035042
    8.700000    4.104907    3.609140    3.310213    0.041154    0.197103    0.185394
    8.800000    4.536636    3.814787    3.699455   -0.100380    0.108061    0.008282
    8.900000    4.163032    4.369023    3.852429   -0.094648   -0.201936   -0.062598
    9.000000    3.546483    4.251229    3.692007    0.338377   -0.058818    0.156047
    9.100000    3.466327    3.992601    3.355684    0.055540    0.009590    0.024329
    9.200000    3.737918    4.125305    3.497253    0.002556    0.053187   -0.076465
    9.300000    3.829363    4.013870    3.407508    0.216636    0.055992    0.181232
    9.400000    4.179181    4.032211    3.861277    0.149539    0.123441   -0.109768
    9.500000    4.113830    4.053294    3.972276    0.017986   -0.100168    0.040380
    9.600000    3.818081    3.878447    4.158724    0.007429   -0.135741   -0.422794
    9.700000    4.435693    3.912222    3.968190    0.044103   -0.225184   -0.064371
    9.800000    4.001518    3.752254    4.129367    0.064399   -0.144163    0.133830
    9.900000    4.283409    4.454020    4.530148   -0.116005    0.252337    0.163448
   10.000000    4.196852    4.187807    4.066946    0.006200    0.094062    0.239355
   10.100000    3.894253    4.424003    4.082177   -0.016871    0.043971    0.181241
   10.200000    3.742644    4.335288    4.227255   -0.182202   -0.262189    0.308349
   10.300000    3.598464    4.139861    4.265212   -0.038562    0.137211    0.235193
   10.400000    3.594020    3.934670    4.248398   -0.118024   -0.010011    0.186736
   10.500000    3.611704    3.715277    3.960844    0.078333    0.055340    0.155944
   10.600000    3.596874    3.625224    3.941909    0.059243    0.235681    0.172198
   10.700000    3.489905    3.773965    3.869667   -0.100203    0.200781    0.053698
   10.800000    3.401356    3.301151    3.690639    0.034338    0.279900    0.154324
   10.900000    3.188934    3.509258    3.579144   -0.023981    0.179019    0.057191
   11.000000    3.331807    3.590215    3.613906    0.008365    0.360429    0.019031
   11.100000    3.590152    3.567403    3.418732   -0.042621    0.128040    0.129505
   11.200000    3.431672    3.447117    3.391777    0.087217    0.378167    0.006614
   11.300000    3.480946    4.019139    3.755229    0.234874    0.528581    0.224636
   11.400000    3.381006    3.429063    3.612458    0.090715    0.312698    0.354485
   11.500000    3.639236    3.564191    3.474722   -0.013011    0.292732   -0.043815
   11.600000    3.373914    4.080904    3.438675    0.131865   -0.184399   -0.024102
   11.700000    3.483821    4.052544    3.471150    0.160049    0.138489    0.003461
   11.800000    3.537433    3.288243    3.150496   -0.137813    0.032516   -0.022728
   11.900000    3.567391    3.512073    3.242998    0.079651   -0.030717   -0.119063
   12.000000    3.076549    3.269917    2.852166   -0.280597   -0.027530    0.011734
   12.100000    5.001663    3.170314    3.067481   -0.862167    0.296711   -0.742320
   12.200000    2.913875    2.624385    2.734434    0.138146    0.113387    0.115596
   12.300000    2.765106    2.533897    2.732009    0.038742    0.083390    0.048639
   12.400000    2.576582    2.387190    2.581649   -0.014258    0.010037    0.016715
   12.500000    2.698181    2.535702    2.472709   -0.067835    0.042065    0.068828
   12.600000    2.391141    2.433227    2.418759    0.004863   -0.061331   -0.065480
   12.700000    2.098068    2.229356    2.343340   -0.015375   -0.031292   -0.049737
   12.800000    2.306494    2.092532    2.279870    0.077088   -0.005551   -0.080449
   12.900000    2.064029    2.163556    2.003612    0.029884   -0.058341   -0.041733
   13.000000    2.143392    2.009884    1.963365    0.049568    0.072956   -0.065364
   13.100000    1.873210    1.921845    1.908221    0.027238   -0.130067   -0.072831
   13.200000    1.860466    1.914480    1.885164    0.068358   -0.147101   -0.054011
   13.300000    1.719375    1.822060    1.794605   -0.059236   -0.039646   -0.014273
   13.400000    1.682140    1.649501    1.631094   -0.011434   -0.012880   -0.029769
   13.500000    1.679966    1.673369    1.658805   -0.079503   -0.080895   -0.091273
   14.000000    1.427081    1.388127    1.469557    0.015372    0.003014    0.009872
   14.500000    1.237716    1.204922    1.243519    0.015656    0.043676    0.065424
   15.000000    1.024312    1.045528    1.006866   -0.047545    0.004777    0.010702
   15.500000    0.876563    0.924814    0.898481   -0.011602   -0.040081   -0.038402
   16.000000    0.836513    0.867811    0.838367    0.016169   -0.005689    0.004625
   16.500000    0.719036    0.817788    0.730651    0.012562   -0.011134    0.001282
   17.000000    0.792175    0.746820    0.711247   -0.025661   -0.005552    0.035062
   17.500000    0.681428    0.690979    0.700921    0.023929    0.023603    0.009786
   18.000000    0.616686    0.596736    0.643867   -0.011996   -0.021240   -0.010034
   18.500000    0.591978    0.593457    0.598962   -0.026257   -0.006904   -0.009665
   19.000000    0.539561    0.551481    0.524821    0.014432    0.018084   -0.006111
   19.500000    0.496049    0.475389    0.448104    0.019487    0.011204    0.008466
   20.000000    0.456342    0.390974    0.417468    0.024874    0.005752    0.002445
   20.500000    0.672399    0.666820    0.512740    0.032326    0.066779   -0.035769
   21.000000    0.499495    0.471269    0.495665    0.030927   -0.009164    0.040209
   21.500000    0.311000    0.300489    0.327211   -0.009314   -0.006155    0.006173
   22.000000    0.282847    0.296989    0.283765   -0.002504    0.008674   -0.002581
   22.500000    0.255863    0.241837    0.247294    0.002270    0.006078   -0.003039
   23.000000    0.223519    0.233824    0.218480    0.004410    0.007201   -0.008160
   23.500000    0.216979    0.216122    0.214054   -0.001277    0.002410   -0.008634
   24.000000    0.196156    0.202579    0.190488    0.003952    0.005881    0.000446
```

Every transition under 30 eV was moved up by the 0.861 eV that brings the gap to HSE06's, with its dipole kept, and ε₁ was found again. That takes the mean static permittivity from 3.97 to 3.66, with principal values from 3.59 to 3.70.

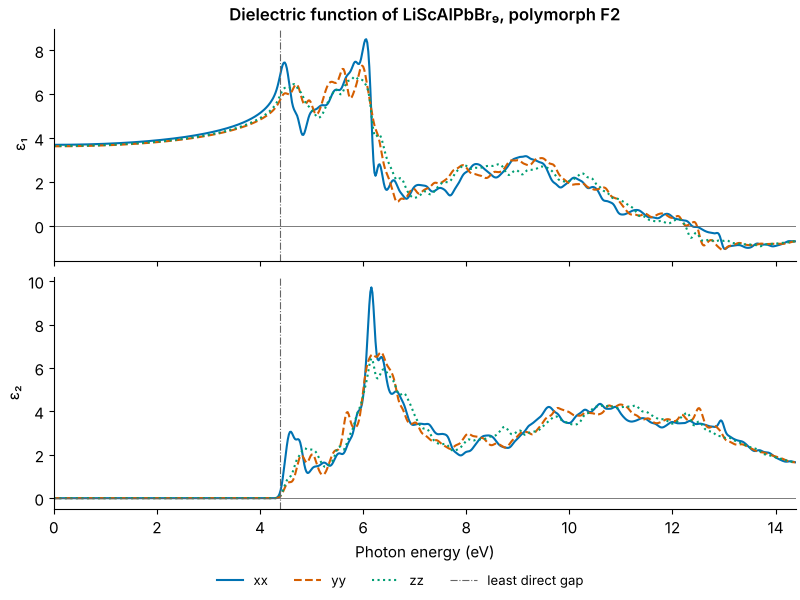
The real (top) and imaginary (bottom) diagonal parts of the dielectric tensor from independent transitions in r²SCAN+rVV10, moved up by 0.86 eV to HSE06's gap, smoothed by 0.05 eV.

The table gives the tensor that results, in the axes above, each value as a mean over 0.02 eV. The complex index is n + ik = √ε, the absorption coefficient is α = 4πk/λ, and the reflectance face on is |(√ε − 1)/(√ε + 1)|². In the table n, k and α are those of the mean of the tensor's diagonal, and R is the mean over its three principal polarisations.

| Energy (eV) | ε₁ xx | ε₁ yy | ε₁ zz | ε₁ xy | ε₁ xz | ε₁ yz | ε₂ xx | ε₂ yy | ε₂ zz | ε₂ xy | ε₂ xz | ε₂ yz | n | k | α (1/µm) | R (%) |
| --- | --- | --- | --- | --- | --- | --- | --- | --- | --- | --- | --- | --- | --- | --- | --- | --- |
| 0.0 | 3.70 | 3.63 | 3.64 | 0.00 | -0.02 | -0.04 | 0.00 | 0.00 | 0.00 | 0.00 | 0.00 | 0.00 | 1.912 | 0.000 | 0.00 | 9.8 |
| 0.5 | 3.71 | 3.64 | 3.66 | 0.00 | -0.02 | -0.04 | 0.00 | 0.00 | 0.00 | 0.00 | 0.00 | 0.00 | 1.915 | 0.000 | 0.00 | 9.9 |
| 1.0 | 3.74 | 3.67 | 3.69 | 0.00 | -0.02 | -0.05 | 0.00 | 0.00 | 0.00 | 0.00 | 0.00 | 0.00 | 1.924 | 0.000 | 0.00 | 10.0 |
| 1.5 | 3.81 | 3.73 | 3.75 | 0.00 | -0.02 | -0.05 | 0.00 | 0.00 | 0.00 | 0.00 | 0.00 | 0.00 | 1.939 | 0.000 | 0.00 | 10.2 |
| 2.0 | 3.90 | 3.82 | 3.84 | 0.00 | -0.02 | -0.05 | 0.00 | 0.00 | 0.00 | 0.00 | 0.00 | 0.00 | 1.962 | 0.000 | 0.00 | 10.6 |
| 2.5 | 4.04 | 3.94 | 3.96 | 0.00 | -0.02 | -0.06 | 0.00 | 0.00 | 0.00 | 0.00 | 0.00 | 0.00 | 1.995 | 0.000 | 0.00 | 11.0 |
| 3.0 | 4.24 | 4.12 | 4.15 | 0.00 | -0.02 | -0.07 | 0.00 | 0.00 | 0.00 | 0.00 | 0.00 | 0.00 | 2.042 | 0.000 | 0.00 | 11.7 |
| 3.4 | 4.48 | 4.32 | 4.36 | 0.01 | -0.01 | -0.08 | 0.00 | 0.00 | 0.00 | 0.00 | 0.00 | 0.00 | 2.095 | 0.000 | 0.00 | 12.5 |
| 3.5 | 4.56 | 4.39 | 4.43 | 0.01 | -0.01 | -0.08 | 0.00 | 0.00 | 0.00 | 0.00 | 0.00 | 0.00 | 2.111 | 0.000 | 0.00 | 12.8 |
| 3.6 | 4.64 | 4.46 | 4.50 | 0.02 | -0.01 | -0.08 | 0.00 | 0.00 | 0.00 | 0.00 | 0.00 | 0.00 | 2.129 | 0.000 | 0.00 | 13.0 |
| 3.7 | 4.74 | 4.54 | 4.59 | 0.02 | -0.01 | -0.09 | 0.00 | 0.00 | 0.00 | 0.00 | 0.00 | 0.00 | 2.149 | 0.000 | 0.00 | 13.3 |
| 3.8 | 4.85 | 4.62 | 4.68 | 0.02 | 0.00 | -0.09 | 0.00 | 0.00 | 0.00 | 0.00 | 0.00 | 0.00 | 2.172 | 0.000 | 0.00 | 13.6 |
| 3.9 | 4.98 | 4.72 | 4.79 | 0.03 | 0.00 | -0.10 | 0.00 | 0.00 | 0.00 | 0.00 | 0.00 | 0.00 | 2.198 | 0.000 | 0.00 | 14.0 |
| 4.0 | 5.14 | 4.84 | 4.91 | 0.04 | 0.01 | -0.11 | 0.00 | 0.00 | 0.00 | 0.00 | 0.00 | 0.00 | 2.228 | 0.000 | 0.00 | 14.5 |
| 4.1 | 5.34 | 4.98 | 5.06 | 0.05 | 0.03 | -0.12 | 0.00 | 0.00 | 0.00 | 0.00 | 0.00 | 0.00 | 2.264 | 0.000 | 0.00 | 15.0 |
| 4.2 | 5.60 | 5.14 | 5.25 | 0.07 | 0.05 | -0.14 | 0.00 | 0.00 | 0.00 | 0.00 | 0.00 | 0.00 | 2.309 | 0.000 | 0.00 | 15.6 |
| 4.3 | 6.01 | 5.37 | 5.51 | 0.10 | 0.10 | -0.16 | 0.00 | 0.00 | 0.00 | 0.00 | 0.00 | 0.00 | 2.373 | 0.000 | 0.00 | 16.5 |
| 4.4 | 6.99 | 5.79 | 6.02 | 0.15 | 0.31 | -0.24 | 0.03 | 0.01 | 0.01 | 0.01 | 0.02 | 0.00 | 2.503 | 0.003 | 0.15 | 18.3 |
| 4.5 | 7.52 | 6.14 | 6.42 | 0.52 | 0.17 | -0.15 | 1.85 | 0.67 | 0.73 | 0.15 | 0.52 | -0.22 | 2.595 | 0.208 | 9.48 | 19.9 |
| 4.6 | 5.50 | 5.92 | 6.25 | 0.11 | -0.72 | -0.11 | 3.33 | 0.65 | 0.81 | 0.07 | 0.21 | -0.16 | 2.449 | 0.326 | 15.18 | 18.9 |
| 4.7 | 5.23 | 6.68 | 6.47 | 0.64 | -0.13 | -0.11 | 2.35 | 1.36 | 1.94 | 0.77 | -0.38 | -0.26 | 2.503 | 0.377 | 17.94 | 19.3 |
| 4.8 | 3.76 | 5.86 | 6.43 | -0.20 | -0.19 | -0.32 | 2.74 | 2.22 | 1.83 | 1.15 | 0.47 | -0.06 | 2.362 | 0.479 | 23.33 | 18.6 |
| 4.9 | 4.62 | 5.50 | 5.47 | -0.90 | -0.15 | -0.13 | 1.04 | 1.30 | 1.97 | 0.26 | -0.16 | -0.44 | 2.301 | 0.312 | 15.50 | 16.3 |
| 5.0 | 5.24 | 5.44 | 5.12 | -0.79 | -0.01 | -0.07 | 1.40 | 2.41 | 2.39 | 0.28 | 0.38 | -0.26 | 2.336 | 0.442 | 22.42 | 17.6 |
| 5.1 | 5.23 | 4.83 | 4.76 | -0.32 | -0.24 | 0.12 | 1.47 | 1.55 | 2.29 | -0.40 | 0.11 | -0.36 | 2.257 | 0.392 | 20.24 | 16.2 |
| 5.2 | 5.62 | 5.60 | 4.95 | -0.18 | -0.17 | 0.16 | 1.56 | 0.97 | 1.42 | -0.25 | 0.10 | 0.00 | 2.339 | 0.281 | 14.82 | 16.7 |
| 5.3 | 5.42 | 6.46 | 5.65 | 0.16 | -0.13 | -0.12 | 1.53 | 1.27 | 1.37 | -0.21 | 0.34 | 0.12 | 2.434 | 0.285 | 15.33 | 18.1 |
| 5.4 | 6.04 | 6.64 | 5.97 | 0.22 | -0.27 | -0.21 | 1.49 | 2.02 | 1.62 | -0.17 | 0.15 | 0.01 | 2.516 | 0.340 | 18.62 | 19.3 |
| 5.5 | 6.23 | 6.31 | 6.41 | 0.04 | -0.19 | -0.33 | 2.23 | 2.30 | 2.67 | 0.23 | 0.56 | -0.08 | 2.557 | 0.469 | 26.15 | 20.6 |
| 5.6 | 6.28 | 7.74 | 5.90 | -0.02 | -0.80 | -0.58 | 1.79 | 2.62 | 2.11 | 0.48 | 0.36 | -0.38 | 2.610 | 0.416 | 23.64 | 20.9 |
| 5.7 | 6.89 | 5.31 | 6.69 | -0.36 | -0.83 | 0.25 | 2.52 | 4.51 | 2.84 | 0.80 | -0.14 | -0.69 | 2.589 | 0.635 | 36.71 | 22.6 |
| 5.8 | 7.37 | 6.24 | 6.69 | -0.69 | -0.90 | 0.15 | 2.58 | 2.96 | 2.77 | 0.41 | -0.13 | -0.23 | 2.654 | 0.522 | 30.68 | 22.1 |
| 5.9 | 7.01 | 6.53 | 6.27 | -1.35 | -0.38 | 0.56 | 4.80 | 3.11 | 4.28 | 0.66 | -1.00 | -0.47 | 2.679 | 0.758 | 45.34 | 24.3 |
| 6.0 | 8.23 | 7.59 | 6.81 | -2.19 | -1.33 | 0.78 | 4.25 | 5.23 | 4.99 | -0.40 | 0.09 | -0.31 | 2.872 | 0.840 | 51.07 | 26.9 |
| 6.1 | 9.14 | 6.12 | 6.46 | -1.49 | -1.90 | 0.51 | 7.95 | 6.58 | 5.32 | -2.55 | -1.61 | 0.88 | 2.920 | 1.133 | 70.05 | 28.8 |
| 6.2 | -1.03 | 4.29 | 2.79 | 1.78 | 2.88 | -1.00 | 8.88 | 7.13 | 5.94 | -1.66 | -2.06 | 0.22 | 2.192 | 1.669 | 104.89 | 34.0 |
| 6.3 | 3.85 | 4.57 | 4.54 | 0.48 | 0.64 | 0.10 | 6.32 | 6.85 | 5.40 | -1.02 | -1.16 | -0.39 | 2.436 | 1.271 | 81.14 | 27.6 |
| 6.4 | 1.44 | 2.61 | 3.66 | 1.83 | 1.25 | -0.45 | 6.98 | 6.96 | 6.38 | -0.37 | -0.32 | 0.19 | 2.215 | 1.529 | 99.15 | 31.5 |
| 6.5 | 1.71 | 2.22 | 3.00 | 0.51 | 0.64 | -0.40 | 5.21 | 6.62 | 5.83 | 0.84 | -0.19 | -0.68 | 2.077 | 1.417 | 93.33 | 27.8 |
| 6.6 | 2.25 | 1.52 | 2.40 | 0.16 | 0.18 | -0.05 | 5.27 | 6.38 | 6.13 | 0.12 | -0.14 | -0.68 | 2.041 | 1.452 | 97.11 | 28.0 |
| 6.7 | 1.37 | 1.21 | 2.28 | 0.07 | 0.42 | 0.05 | 4.86 | 4.04 | 4.58 | 0.15 | -0.22 | -0.12 | 1.788 | 1.256 | 85.29 | 23.7 |
| 6.8 | 1.24 | 1.04 | 1.93 | -0.11 | 0.18 | 0.11 | 4.55 | 4.01 | 5.17 | 0.18 | 0.31 | -0.23 | 1.759 | 1.301 | 89.69 | 24.4 |
| 6.9 | 1.28 | 1.61 | 1.46 | -0.12 | 0.07 | 0.19 | 3.35 | 3.34 | 4.32 | -0.07 | -0.28 | -0.40 | 1.642 | 1.117 | 78.12 | 20.1 |
| 7.0 | 1.82 | 2.00 | 1.22 | -0.14 | 0.21 | 0.29 | 3.35 | 3.59 | 3.58 | -0.16 | 0.18 | -0.34 | 1.668 | 1.050 | 74.52 | 19.0 |
| 7.1 | 1.80 | 1.37 | 1.29 | 0.05 | -0.03 | 0.07 | 3.57 | 3.20 | 3.45 | 0.24 | -0.05 | -0.23 | 1.614 | 1.056 | 75.98 | 18.8 |
| 7.2 | 1.75 | 1.61 | 1.68 | -0.18 | -0.22 | 0.20 | 3.24 | 2.97 | 3.07 | -0.23 | -0.31 | -0.14 | 1.612 | 0.959 | 69.98 | 16.7 |
| 7.3 | 1.56 | 1.61 | 1.39 | -0.06 | 0.02 | 0.26 | 3.42 | 2.71 | 3.05 | -0.42 | -0.24 | 0.01 | 1.571 | 0.973 | 71.99 | 16.8 |
| 7.4 | 1.74 | 2.19 | 1.73 | 0.22 | 0.11 | -0.01 | 3.06 | 2.79 | 2.45 | -0.33 | -0.30 | 0.02 | 1.617 | 0.855 | 64.10 | 14.7 |
| 7.5 | 1.78 | 1.92 | 1.84 | 0.24 | 0.30 | 0.03 | 3.12 | 2.54 | 2.49 | -0.32 | -0.37 | 0.00 | 1.602 | 0.848 | 64.45 | 14.6 |
| 7.6 | 1.68 | 2.15 | 1.99 | 0.34 | 0.47 | -0.06 | 2.87 | 2.33 | 2.50 | 0.03 | 0.06 | 0.05 | 1.606 | 0.799 | 61.56 | 13.9 |
| 7.7 | 1.20 | 2.38 | 2.03 | 0.28 | 0.18 | -0.05 | 2.24 | 2.05 | 2.21 | 0.00 | 0.02 | -0.09 | 1.539 | 0.704 | 54.96 | 11.9 |
| 7.8 | 1.74 | 2.57 | 2.55 | 0.23 | 0.21 | 0.11 | 2.21 | 2.56 | 2.28 | 0.04 | 0.02 | -0.10 | 1.669 | 0.705 | 55.71 | 12.6 |
| 7.9 | 2.19 | 2.86 | 2.74 | 0.08 | 0.34 | -0.06 | 1.85 | 2.65 | 2.36 | 0.03 | 0.12 | 0.05 | 1.740 | 0.657 | 52.59 | 12.3 |
| 8.0 | 2.51 | 2.91 | 2.94 | 0.16 | 0.28 | -0.07 | 2.18 | 2.87 | 2.56 | -0.01 | 0.21 | -0.12 | 1.810 | 0.701 | 56.83 | 13.6 |
| 8.1 | 2.73 | 2.30 | 2.40 | 0.23 | -0.01 | 0.09 | 2.30 | 2.98 | 2.59 | 0.15 | 0.15 | 0.03 | 1.745 | 0.752 | 61.76 | 13.9 |
| 8.2 | 2.82 | 2.31 | 2.59 | 0.18 | 0.10 | -0.01 | 2.59 | 2.95 | 2.72 | 0.16 | 0.09 | -0.09 | 1.780 | 0.773 | 64.25 | 14.5 |
| 8.3 | 2.76 | 2.36 | 2.66 | 0.04 | 0.05 | 0.03 | 2.95 | 2.80 | 2.69 | 0.10 | -0.04 | -0.17 | 1.792 | 0.785 | 66.05 | 14.8 |
| 8.4 | 2.51 | 2.16 | 2.78 | -0.04 | -0.02 | -0.10 | 2.78 | 2.43 | 2.65 | 0.06 | 0.03 | -0.07 | 1.746 | 0.750 | 63.86 | 13.8 |
| 8.5 | 2.28 | 2.44 | 2.66 | 0.14 | 0.05 | -0.01 | 2.80 | 2.28 | 2.80 | -0.08 | 0.00 | -0.12 | 1.740 | 0.755 | 65.03 | 13.9 |
| 8.6 | 2.23 | 2.50 | 2.86 | 0.22 | 0.04 | -0.01 | 2.55 | 2.64 | 2.90 | 0.05 | 0.04 | -0.22 | 1.765 | 0.764 | 66.57 | 14.2 |
| 8.7 | 2.38 | 2.45 | 2.73 | 0.20 | -0.05 | 0.12 | 2.42 | 2.59 | 3.42 | 0.04 | -0.13 | -0.30 | 1.774 | 0.792 | 69.88 | 14.7 |
| 8.8 | 2.62 | 2.91 | 2.15 | 0.21 | 0.14 | 0.16 | 2.35 | 2.33 | 3.27 | 0.15 | -0.21 | -0.17 | 1.766 | 0.750 | 66.86 | 14.3 |
| 8.9 | 3.12 | 3.03 | 2.46 | 0.13 | 0.15 | 0.03 | 2.49 | 2.72 | 2.81 | 0.31 | -0.14 | -0.22 | 1.843 | 0.725 | 65.41 | 14.4 |
| 9.0 | 3.11 | 3.05 | 2.51 | -0.02 | 0.14 | 0.17 | 2.65 | 2.81 | 3.17 | 0.19 | 0.07 | -0.23 | 1.867 | 0.771 | 70.29 | 15.4 |
| 9.1 | 3.03 | 2.73 | 2.11 | -0.15 | 0.09 | 0.23 | 2.98 | 2.98 | 2.89 | 0.26 | -0.07 | -0.31 | 1.813 | 0.814 | 75.05 | 15.6 |
| 9.2 | 3.14 | 2.71 | 2.68 | -0.33 | 0.12 | 0.45 | 3.53 | 3.14 | 3.19 | 0.05 | -0.22 | -0.10 | 1.896 | 0.867 | 80.83 | 17.2 |
| 9.3 | 3.06 | 2.94 | 2.61 | -0.09 | 0.30 | 0.36 | 3.45 | 2.87 | 3.02 | -0.31 | 0.13 | 0.09 | 1.884 | 0.827 | 77.97 | 16.3 |
| 9.4 | 2.91 | 3.02 | 2.63 | 0.18 | 0.16 | 0.30 | 3.71 | 3.33 | 3.04 | -0.11 | 0.20 | 0.06 | 1.905 | 0.882 | 84.03 | 17.3 |
| 9.5 | 2.99 | 3.17 | 2.66 | 0.17 | 0.19 | 0.23 | 4.02 | 3.53 | 3.40 | 0.16 | 0.18 | 0.15 | 1.953 | 0.934 | 89.98 | 18.5 |
| 9.6 | 2.30 | 2.78 | 2.59 | 0.00 | -0.02 | 0.04 | 4.36 | 3.85 | 3.71 | -0.09 | 0.18 | 0.30 | 1.908 | 1.041 | 101.32 | 20.0 |
| 9.7 | 1.81 | 2.93 | 2.47 | 0.04 | 0.04 | -0.11 | 3.73 | 3.86 | 3.78 | -0.12 | 0.18 | -0.07 | 1.856 | 1.021 | 100.35 | 19.4 |
| 9.8 | 1.63 | 2.22 | 1.95 | 0.38 | 0.05 | 0.04 | 3.90 | 4.15 | 3.66 | 0.20 | 0.11 | -0.05 | 1.774 | 1.101 | 109.38 | 20.4 |
| 9.9 | 1.91 | 2.03 | 2.00 | -0.01 | -0.09 | 0.16 | 3.43 | 3.98 | 3.58 | 0.26 | 0.03 | 0.00 | 1.753 | 1.045 | 104.88 | 19.1 |
| 10.0 | 1.95 | 1.87 | 2.09 | 0.02 | -0.08 | 0.17 | 3.32 | 3.96 | 3.41 | 0.05 | -0.03 | 0.03 | 1.739 | 1.025 | 103.89 | 18.7 |
| 10.1 | 2.34 | 1.95 | 2.25 | 0.10 | 0.09 | 0.07 | 3.75 | 3.65 | 3.30 | 0.04 | -0.05 | 0.03 | 1.784 | 1.000 | 102.37 | 18.5 |
| 10.2 | 2.01 | 1.74 | 2.30 | -0.05 | -0.04 | 0.12 | 3.89 | 3.70 | 3.35 | 0.32 | 0.06 | 0.03 | 1.758 | 1.037 | 107.18 | 19.0 |
| 10.3 | 1.94 | 1.96 | 2.27 | 0.00 | -0.01 | -0.05 | 4.24 | 4.00 | 3.99 | 0.21 | -0.07 | 0.02 | 1.819 | 1.120 | 116.93 | 20.9 |
| 10.4 | 1.77 | 1.80 | 2.25 | -0.10 | -0.15 | 0.14 | 3.73 | 3.82 | 3.74 | -0.02 | -0.11 | 0.05 | 1.756 | 1.071 | 112.92 | 19.7 |
| 10.5 | 1.71 | 1.52 | 1.87 | 0.00 | 0.35 | -0.02 | 4.19 | 3.83 | 4.43 | 0.02 | -0.30 | -0.14 | 1.758 | 1.180 | 125.57 | 21.9 |
| 10.6 | 1.40 | 1.63 | 1.91 | -0.05 | 0.42 | 0.25 | 4.48 | 3.97 | 4.44 | 0.06 | 0.06 | -0.28 | 1.768 | 1.216 | 130.59 | 22.7 |
| 10.7 | 1.23 | 1.87 | 1.68 | -0.15 | 0.36 | 0.38 | 4.03 | 4.17 | 4.08 | -0.04 | 0.38 | -0.13 | 1.730 | 1.183 | 128.31 | 22.0 |
| 10.8 | 0.94 | 1.20 | 1.35 | -0.03 | 0.19 | 0.10 | 4.03 | 4.23 | 4.29 | -0.12 | 0.06 | 0.05 | 1.659 | 1.261 | 138.00 | 23.4 |
| 10.9 | 0.81 | 1.25 | 1.33 | 0.00 | 0.17 | 0.08 | 4.40 | 4.13 | 4.10 | -0.05 | 0.31 | 0.12 | 1.657 | 1.271 | 140.41 | 23.6 |
| 11.0 | 0.58 | 0.94 | 1.23 | -0.07 | 0.05 | 0.00 | 3.76 | 4.25 | 4.15 | -0.17 | 0.20 | -0.09 | 1.592 | 1.273 | 141.93 | 23.7 |
| 11.1 | 0.53 | 0.73 | 1.07 | 0.10 | -0.01 | 0.42 | 3.61 | 4.30 | 4.24 | 0.09 | 0.31 | 0.06 | 1.566 | 1.294 | 145.57 | 24.3 |
| 11.2 | 0.58 | 0.32 | 0.72 | -0.05 | 0.01 | 0.14 | 3.45 | 3.85 | 4.11 | -0.16 | 0.21 | 0.21 | 1.480 | 1.285 | 145.89 | 24.1 |
| 11.3 | 0.67 | 0.47 | 0.53 | 0.18 | -0.05 | 0.31 | 3.57 | 3.85 | 4.47 | -0.04 | 0.20 | 0.09 | 1.510 | 1.313 | 150.34 | 24.7 |
| 11.4 | 0.62 | 0.45 | 0.46 | 0.07 | -0.12 | 0.34 | 3.79 | 3.58 | 3.93 | 0.21 | 0.09 | 0.07 | 1.468 | 1.283 | 148.26 | 24.2 |
| 11.5 | 0.49 | 0.67 | 0.42 | -0.07 | -0.15 | 0.19 | 3.77 | 3.67 | 4.04 | 0.00 | 0.01 | 0.24 | 1.481 | 1.292 | 150.60 | 24.3 |
| 11.6 | 0.46 | 0.35 | 0.30 | 0.07 | -0.05 | 0.21 | 3.45 | 3.50 | 3.77 | 0.13 | 0.10 | 0.16 | 1.407 | 1.269 | 149.24 | 24.0 |
| 11.7 | 0.30 | 0.51 | 0.09 | -0.03 | -0.05 | 0.12 | 3.46 | 3.47 | 3.71 | 0.03 | 0.02 | 0.25 | 1.390 | 1.277 | 151.46 | 24.3 |
| 11.8 | 0.47 | 0.59 | 0.22 | 0.02 | -0.03 | 0.16 | 3.19 | 3.48 | 3.64 | 0.01 | 0.01 | 0.33 | 1.394 | 1.232 | 147.35 | 23.1 |
| 11.9 | 0.53 | 0.50 | 0.07 | -0.04 | 0.03 | 0.02 | 3.30 | 3.67 | 3.54 | 0.03 | 0.05 | 0.21 | 1.395 | 1.256 | 151.51 | 23.7 |
| 12.0 | 0.41 | 0.42 | 0.29 | 0.07 | -0.03 | 0.25 | 3.58 | 3.58 | 3.44 | -0.15 | 0.09 | 0.30 | 1.401 | 1.261 | 153.42 | 23.9 |
| 12.1 | 0.31 | 0.55 | 0.38 | 0.12 | 0.13 | 0.16 | 3.47 | 3.53 | 3.54 | 0.11 | 0.03 | 0.41 | 1.405 | 1.250 | 153.25 | 23.6 |
| 12.2 | 0.19 | 0.03 | 0.11 | -0.01 | 0.07 | -0.10 | 3.46 | 4.02 | 3.88 | 0.27 | 0.36 | 0.67 | 1.397 | 1.356 | 167.66 | 26.1 |
| 12.3 | 0.28 | 0.11 | -0.31 | -0.16 | -0.31 | -0.28 | 3.53 | 3.52 | 4.47 | -0.02 | 0.56 | 0.35 | 1.390 | 1.381 | 172.14 | 26.6 |
| 12.4 | -0.10 | 0.26 | -0.46 | 0.00 | -0.29 | -0.43 | 3.47 | 3.45 | 3.11 | -0.06 | -0.07 | 0.24 | 1.274 | 1.312 | 164.95 | 26.4 |
| 12.5 | -0.01 | 0.03 | -0.30 | 0.13 | -0.14 | -0.06 | 3.50 | 4.38 | 3.80 | 0.27 | -0.06 | -0.10 | 1.379 | 1.411 | 178.80 | 28.0 |
| 12.6 | -0.27 | -1.16 | -0.72 | -0.35 | -0.14 | -0.25 | 3.32 | 3.53 | 3.08 | 0.13 | 0.02 | 0.16 | 1.155 | 1.432 | 182.86 | 31.0 |
| 12.7 | -0.30 | -0.68 | -0.59 | -0.20 | -0.14 | -0.12 | 3.35 | 3.22 | 2.99 | -0.15 | -0.04 | 0.04 | 1.163 | 1.370 | 176.37 | 29.2 |
| 12.8 | -0.31 | -0.57 | -0.82 | -0.30 | -0.11 | -0.05 | 3.42 | 3.54 | 3.09 | -0.21 | -0.15 | -0.10 | 1.190 | 1.408 | 182.62 | 30.2 |
| 12.9 | -0.08 | -0.97 | -0.61 | -0.16 | -0.22 | 0.01 | 3.21 | 3.04 | 2.78 | -0.22 | -0.03 | 0.22 | 1.119 | 1.345 | 175.83 | 29.4 |
| 13.0 | -1.33 | -1.18 | -0.74 | 0.40 | 0.27 | -0.10 | 3.04 | 2.76 | 2.81 | -0.11 | -0.24 | 0.12 | 0.997 | 1.441 | 189.84 | 34.0 |
| 13.1 | -0.90 | -0.85 | -0.68 | 0.02 | 0.03 | -0.20 | 2.96 | 2.65 | 2.93 | 0.09 | 0.17 | 0.07 | 1.037 | 1.373 | 182.26 | 31.3 |
| 13.2 | -0.85 | -0.84 | -0.78 | 0.03 | -0.03 | -0.18 | 2.66 | 2.45 | 2.56 | -0.05 | 0.02 | 0.07 | 0.965 | 1.325 | 177.23 | 31.3 |
| 13.3 | -0.85 | -0.73 | -0.87 | 0.02 | -0.02 | -0.14 | 2.61 | 2.51 | 2.61 | -0.06 | 0.00 | 0.04 | 0.971 | 1.326 | 178.76 | 31.2 |
| 13.4 | -0.99 | -0.87 | -0.81 | 0.11 | -0.10 | -0.19 | 2.54 | 2.45 | 2.49 | 0.02 | 0.04 | -0.09 | 0.938 | 1.330 | 180.58 | 32.2 |
| 13.5 | -1.03 | -0.90 | -0.90 | 0.04 | -0.03 | -0.11 | 2.29 | 2.26 | 2.28 | 0.01 | -0.03 | -0.09 | 0.872 | 1.305 | 178.52 | 33.1 |
| 13.6 | -0.82 | -0.86 | -0.86 | 0.09 | -0.03 | -0.10 | 2.15 | 2.24 | 2.30 | 0.00 | -0.04 | -0.03 | 0.877 | 1.271 | 175.18 | 31.8 |
| 13.7 | -0.88 | -0.76 | -0.99 | 0.04 | 0.01 | -0.10 | 2.26 | 2.08 | 2.14 | 0.10 | -0.01 | -0.03 | 0.853 | 1.268 | 176.05 | 32.3 |
| 13.8 | -0.80 | -0.84 | -0.81 | 0.01 | -0.03 | -0.02 | 2.11 | 2.09 | 2.03 | 0.03 | 0.00 | -0.05 | 0.841 | 1.234 | 172.60 | 31.5 |
| 13.9 | -0.92 | -0.82 | -0.80 | 0.00 | -0.03 | -0.19 | 2.08 | 2.00 | 1.97 | 0.03 | -0.06 | -0.04 | 0.819 | 1.232 | 173.59 | 32.2 |
| 14.0 | -0.92 | -0.85 | -0.85 | 0.01 | 0.05 | -0.06 | 1.87 | 1.94 | 1.87 | 0.08 | -0.09 | -0.15 | 0.779 | 1.216 | 172.56 | 33.0 |
| 14.1 | -0.87 | -0.82 | -0.81 | -0.12 | 0.05 | 0.03 | 1.73 | 1.80 | 1.80 | -0.04 | -0.02 | -0.08 | 0.751 | 1.183 | 169.00 | 32.7 |
| 14.2 | -0.73 | -0.80 | -0.76 | -0.01 | 0.02 | 0.00 | 1.64 | 1.72 | 1.75 | -0.01 | -0.02 | -0.05 | 0.742 | 1.146 | 164.96 | 31.7 |
| 14.3 | -0.75 | -0.79 | -0.71 | -0.04 | 0.01 | -0.06 | 1.78 | 1.66 | 1.67 | -0.05 | 0.00 | -0.02 | 0.745 | 1.142 | 165.56 | 31.5 |
| 14.5 | -0.70 | -0.74 | -0.72 | 0.07 | 0.08 | 0.07 | 1.63 | 1.63 | 1.60 | -0.06 | 0.00 | -0.07 | 0.725 | 1.116 | 164.02 | 31.3 |
| 15.0 | -0.68 | -0.65 | -0.67 | 0.08 | 0.05 | 0.01 | 1.34 | 1.33 | 1.33 | 0.09 | 0.04 | 0.04 | 0.641 | 1.038 | 157.79 | 32.2 |
| 15.5 | -0.47 | -0.48 | -0.55 | -0.01 | -0.03 | 0.00 | 1.13 | 1.12 | 1.16 | 0.03 | 0.03 | -0.03 | 0.609 | 0.934 | 146.79 | 29.6 |
| 16.0 | -0.37 | -0.36 | -0.32 | -0.01 | 0.01 | -0.01 | 1.03 | 1.00 | 0.99 | -0.02 | 0.03 | -0.01 | 0.598 | 0.841 | 136.46 | 26.7 |
| 16.5 | -0.31 | -0.29 | -0.26 | 0.00 | 0.01 | 0.00 | 0.89 | 0.93 | 0.91 | -0.04 | 0.02 | 0.02 | 0.577 | 0.786 | 131.48 | 25.7 |
| 17.0 | -0.17 | -0.13 | -0.17 | -0.01 | -0.04 | 0.02 | 0.73 | 0.78 | 0.80 | 0.01 | -0.01 | -0.01 | 0.560 | 0.687 | 118.44 | 22.9 |
| 17.5 | -0.06 | -0.10 | -0.05 | -0.04 | 0.00 | 0.00 | 0.74 | 0.75 | 0.79 | 0.00 | -0.01 | -0.02 | 0.588 | 0.646 | 114.60 | 20.0 |
| 18.0 | -0.04 | 0.03 | -0.03 | 0.01 | 0.00 | 0.02 | 0.76 | 0.75 | 0.76 | -0.06 | -0.02 | 0.04 | 0.609 | 0.620 | 113.19 | 18.1 |
| 18.5 | -0.02 | -0.06 | -0.03 | 0.00 | -0.01 | -0.02 | 0.70 | 0.68 | 0.69 | -0.01 | 0.01 | 0.02 | 0.574 | 0.602 | 112.94 | 19.2 |
| 19.0 | 0.06 | 0.01 | 0.01 | 0.02 | 0.01 | 0.00 | 0.59 | 0.61 | 0.61 | 0.01 | 0.00 | -0.01 | 0.560 | 0.537 | 103.42 | 17.7 |
| 19.5 | 0.08 | 0.08 | 0.08 | 0.00 | 0.01 | 0.00 | 0.60 | 0.58 | 0.60 | -0.01 | -0.01 | -0.01 | 0.582 | 0.510 | 100.79 | 15.7 |
| 20.0 | 0.12 | 0.11 | 0.09 | 0.01 | 0.00 | 0.00 | 0.52 | 0.52 | 0.50 | 0.00 | -0.01 | 0.00 | 0.562 | 0.455 | 92.29 | 15.1 |
| 20.5 | 0.15 | 0.16 | 0.19 | 0.02 | 0.01 | 0.02 | 0.48 | 0.49 | 0.50 | 0.01 | 0.00 | 0.01 | 0.585 | 0.420 | 87.36 | 13.0 |
| 21.0 | 0.20 | 0.23 | 0.23 | 0.00 | 0.00 | 0.00 | 0.40 | 0.43 | 0.38 | 0.01 | -0.01 | 0.01 | 0.581 | 0.348 | 74.00 | 11.3 |
| 21.5 | 0.11 | 0.19 | 0.34 | -0.01 | 0.10 | 0.00 | 0.64 | 0.67 | 0.68 | -0.01 | -0.02 | -0.03 | 0.675 | 0.491 | 106.94 | 11.7 |
| 22.0 | 0.20 | 0.17 | 0.19 | 0.04 | 0.00 | -0.01 | 0.49 | 0.57 | 0.59 | 0.02 | 0.05 | -0.02 | 0.617 | 0.444 | 99.06 | 12.3 |
| 22.5 | 0.15 | 0.14 | 0.12 | -0.01 | -0.02 | 0.00 | 0.31 | 0.32 | 0.31 | 0.00 | 0.00 | 0.00 | 0.488 | 0.321 | 73.13 | 15.8 |
| 23.0 | 0.21 | 0.19 | 0.20 | 0.00 | 0.00 | 0.00 | 0.28 | 0.27 | 0.27 | 0.00 | 0.01 | 0.01 | 0.518 | 0.264 | 61.59 | 12.7 |
| 23.5 | 0.26 | 0.26 | 0.24 | 0.00 | -0.01 | 0.00 | 0.24 | 0.24 | 0.24 | 0.00 | 0.01 | 0.01 | 0.551 | 0.221 | 52.66 | 10.2 |
| 24.0 | 0.30 | 0.30 | 0.29 | 0.00 | 0.00 | -0.01 | 0.23 | 0.23 | 0.22 | 0.00 | -0.01 | 0.01 | 0.580 | 0.199 | 48.37 | 8.5 |
| 24.5 | 0.31 | 0.32 | 0.31 | 0.00 | 0.00 | 0.00 | 0.20 | 0.20 | 0.20 | 0.00 | -0.01 | 0.00 | 0.583 | 0.171 | 42.51 | 8.0 |
| 25.0 | 0.36 | 0.36 | 0.36 | -0.01 | 0.00 | 0.00 | 0.19 | 0.20 | 0.18 | 0.00 | 0.00 | 0.00 | 0.618 | 0.153 | 38.89 | 6.4 |

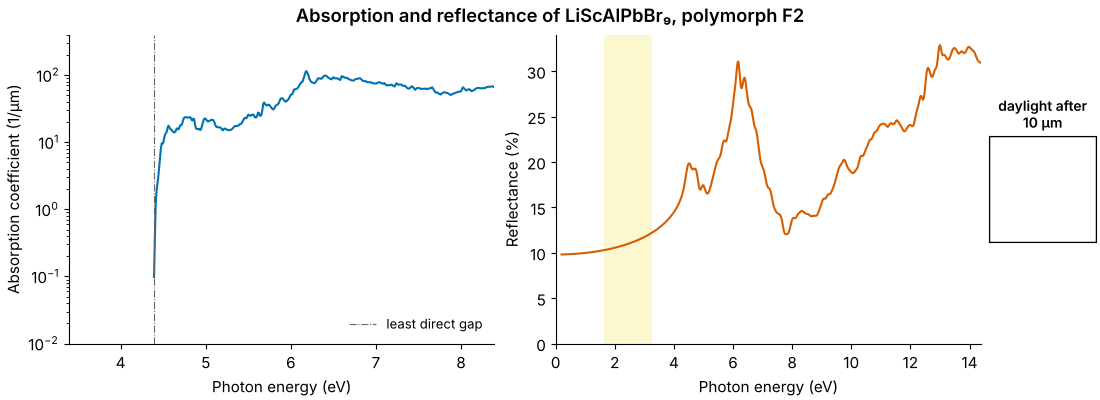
The absorption coefficient of the mean permittivity (left), and the reflectance face on as a mean over polarisations, smoothed by 0.05 eV (middle), moved up by 0.86 eV to HSE06's gap. Yellow marks the visible range. The square is the colour of daylight after 10 µm of the crystal, with no loss to reflection.

Daylight that has passed 10 µm of the crystal has the CIELAB coordinates L* 100, a* 0, b* 0, which is colourless. With no shift it has L* 100, a* 0, b* 0, which is colourless. Daylight and the eye are the CIE's standards, D65 and the observer of 1931. Excitons, which are left out, absorb below the gap, and so could colour it.

These are the most prominent peaks of the mean ε₂ between bands below 14 eV, after smoothing by 0.1 eV. The shares are those of the transitions within 0.25 eV of each, by the shells on which they start and end.

| Energy (eV) | ε₂ | Largest shares |
| --- | --- | --- |
| 4.78 | 1.96 | Br p → Sc d 82% |
| 6.18 | 6.74 | Br p → Sc d 34%, Br p → Pb p 30% and Br p → Br p 20% |
| 10.80 | 4.19 | Br p → Br d 33% and Br p → Br p 27% |

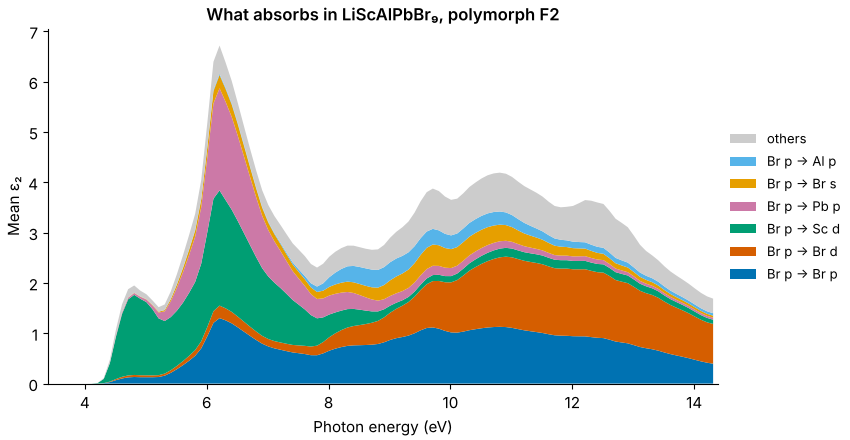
The mean ε₂, moved up by 0.86 eV to HSE06's gap, smoothed by 0.1 eV and split by the shells on which its transitions start and end. The shares are those at the coarser mesh's points, by the states' weights in the atoms' spheres.

#### Energy loss and films

A fast electron loses energy in proportion to −Im(1/ε), which peaks at a plasmon, where ε₁ passes through zero. A peak at which ε₁ stays far from zero comes from transitions between bands, and the main plasmon can lie above the range shown. Local fields, which are left out, move such peaks, and transitions above 30 eV count here only by their static part.

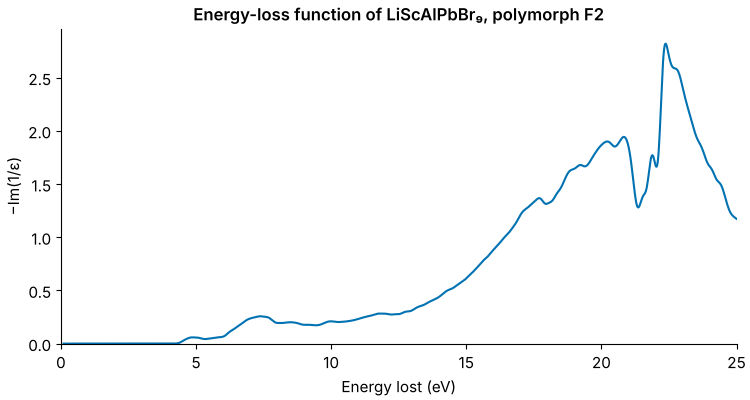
The loss function of the mean permittivity, as fast electrons would see it at small angles, moved up by 0.86 eV to HSE06's gap, smoothed by 0.1 eV.

| Peak (eV) | −Im(1/ε) | ε₁ there | ε₂ there |
| --- | --- | --- | --- |
| 20.84 | 1.94 | 0.18 | 0.43 |
| 22.38 | 2.82 | 0.10 | 0.33 |

A free-standing film of thickness d passes the share |(1 − r²) e^(iδ) / (1 − r² e^(2iδ))|² of the light, with r = (√ε − 1)/(√ε + 1) and δ = 2π √ε d/λ. The table gives it in %, for the mean permittivity.

| Wavelength (nm) | 50 nm | 200 nm | 1000 nm |
| --- | --- | --- | --- |
| 193 | 0.6 | 0.0 | 0.0 |
| 248 | 25.8 | 0.8 | 0.0 |
| 355 | 62.0 | 63.5 | 92.6 |
| 405 | 62.1 | 99.7 | 92.4 |
| 486 | 65.8 | 68.9 | 80.5 |
| 589 | 71.4 | 71.2 | 72.8 |
| 656 | 74.7 | 85.5 | 99.4 |
| 1064 | 87.4 | 77.7 | 70.2 |
| 1550 | 93.4 | 67.2 | 67.3 |
| 2500 | 97.3 | 75.4 | 67.6 |

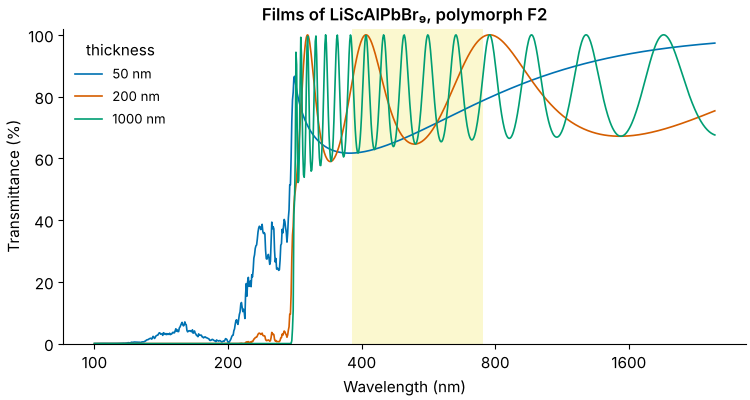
The transmittance of free-standing films of fine grains, with their interference fringes, moved up by 0.86 eV to HSE06's gap. Yellow marks the visible range.

#### Refractive index

Under the gap the principal indices are the roots of the tensor's eigenvalues, and the birefringence is the greatest less the least. The lattice's part, which lowers the index in the infrared, is left out.

| Wavelength (nm) | Least | Middle | Greatest | Mean | Birefringence |
| --- | --- | --- | --- | --- | --- |
| 355 | 2.079 | 2.117 | 2.134 | 2.110 | 0.055 |
| 405 | 2.023 | 2.056 | 2.068 | 2.049 | 0.045 |
| 486 | 1.977 | 2.005 | 2.016 | 1.999 | 0.039 |
| 589 | 1.948 | 1.974 | 1.983 | 1.968 | 0.036 |
| 656 | 1.936 | 1.962 | 1.971 | 1.956 | 0.034 |
| 1064 | 1.910 | 1.933 | 1.941 | 1.928 | 0.032 |
| 1550 | 1.901 | 1.925 | 1.932 | 1.919 | 0.031 |
| 2500 | 1.897 | 1.920 | 1.928 | 1.915 | 0.031 |
| 5000 | 1.895 | 1.918 | 1.925 | 1.913 | 0.030 |

The Abbe number is (n₅₈₉ − 1)/(n₄₈₆ − n₆₅₆) = 0.9683/0.04292 = 23. Infrared phonons and excitons, which are missing, would both lower it.

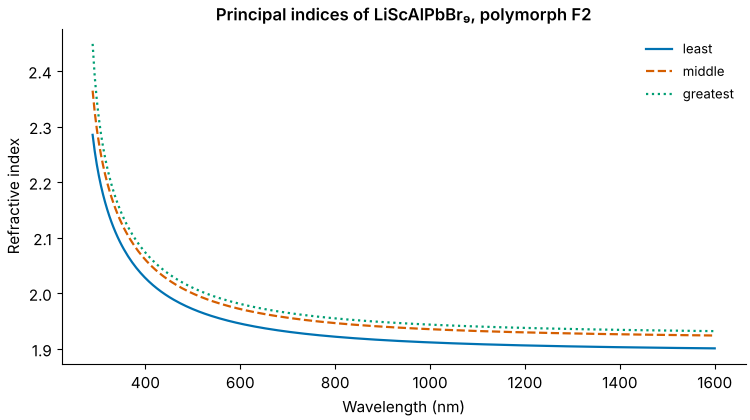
The three principal refractive indices where the crystal doesn't absorb by direct transitions, moved up by 0.86 eV to HSE06's gap. The lattice's part is left out.

Up to 3.29 eV the mean permittivity fits Sellmeier's form n² = 2.0760 + 1.5805 λ²/(λ² − 0.04196), with λ in µm, and misses by 4.8e-04 as a root mean square. From it come the group index, n − λ dn/dλ, and the dispersion of the group velocity, λ³/(2πc²) d²n/dλ². The lattice's part, which turns the dispersion negative in the infrared, is left out.

| Wavelength (nm) | Index | Group index | Dispersion (fs²/mm) |
| --- | --- | --- | --- |
| 405 | 2.049 | 2.406 | 1074 |
| 486 | 1.999 | 2.207 | 672 |
| 589 | 1.968 | 2.094 | 457 |
| 656 | 1.956 | 2.053 | 380 |
| 1064 | 1.928 | 1.961 | 194 |
| 1550 | 1.920 | 1.934 | 125 |
| 2500 | 1.915 | 1.921 | 75 |

#### Excitons

The gap is indirect, so this is the exciton between the two band edges, and not the one that light makes directly. The band structure's run gave the edges' curvatures along x, y and z, as inverse masses in units of the free electron's: 0.199, 0.556, 0.367 for holes and 0.420, 0.063, 0.010 for electrons. Their means are 0.374 and 0.164, so the reduced mass is μ = 1/(0.374 + 0.164) = 1.858. With the electronic permittivity ε = 3.66, the hydrogen model binds an exciton by 13.606 eV × μ/ε² = 1891 meV, at a radius of 0.529 Å × ε/μ = 1.0 Å. That radius is under 8 Å, the least at which the model is trusted here, so the number only says that the exciton is tightly bound.

#### Error bars

Each value was found again from the coarser mesh's spectrum, and with the gap raised by its own error bar. Its error bar is the root of the sum of the two changes' squares. That covers the sampling of the Brillouin zone alone. The last column has each value with r²SCAN+rVV10's own gap, and so shows how much it hangs on the functional. Neither covers excitons, local fields or the lattice's motion.

|  | Finer mesh | Coarser mesh | Gap raised by its error bar | ± | With no shift |
| --- | --- | --- | --- | --- | --- |
| Mean electronic permittivity after the shift | 3.656 | 3.703 | 3.649 | 0.047 | 3.969 |
| Least principal permittivity | 3.588 | 3.632 | 3.582 | 0.044 | 3.888 |
| Greatest principal permittivity | 3.705 | 3.749 | 3.698 | 0.045 | 4.028 |
| Mean index at 589 nm | 1.9683 | 1.9813 | 1.9661 | 0.0132 | 2.0796 |
| Birefringence at 589 nm without local fields | 0.0356 | 0.0357 | 0.0355 | 0.0002 | 0.0453 |
| Abbe number | 22.6 | 22.5 | 22.7 | 0.2 | 14.7 |
| Energy at which absorption first reaches 1 per µm (eV) | 4.410 | 4.413 | 4.430 | 0.020 | 3.553 |
| Absorption 0.5 eV above the least direct gap (1/µm) | 15.82 | 17.79 | 15.93 | 1.98 | 12.78 |
| Absorption 1 eV above the least direct gap (1/µm) | 18.21 | 19.89 | 18.29 | 1.69 | 15.15 |
| Reflectance at 589 nm (%) | 10.64 | 10.83 | 10.61 | 0.20 | 12.29 |

The error bar of HSE06's gaps is the 0.0204 eV between its two meshes, and covers the mesh alone.

#### Limits

The shift rests on HSE06. Another hybrid can give another gap, which the error bars don't cover.

The exciton's radius is too small for the hydrogen model, so its binding is only a rough size.

Local fields differ between the axes, so they can change the birefringence by far more than its error bar here. A self-consistent response to a field includes them, and this spectrum doesn't.



Further known sources of error: the limited number of empty bands.

## Carrier masses of LiScAlPbBr9 (F2)

The bands are VASP's, in r²SCAN, with a Hubbard U where the polymorph has one.

The values are those of state F2-1, which stands for the polymorph.

### The bands

The cell, in Å, is the one relaxed in r²SCAN+rVV10, with 26 atoms. Tensors below are in its Cartesian frame, directions in square brackets are the nearest short multiples of its vectors, within 8°, and k-points are fractions of its reciprocal vectors.

```
    6.8411    -0.0007    -0.0039
    0.4036     7.2676    -0.0047
    3.3763     1.7543    16.2043
```

The density was found in r²SCAN without spin–orbit coupling, in VASP, with plane waves to 500 eV on a 4×4×2 mesh. rVV10, which serves the forces, is left out.

VASP printed these iterations, with the energy, its change and the residuals:

```
       N       E                     dE             d eps       ncg     rms          rms(c)
DAV:   1    -0.439860109134E+03   -0.43986E+03   -0.45752E+00  6570   0.122E+01    0.300E+00
DAV:   2    -0.439681477575E+03    0.17863E+00   -0.55610E-01  7785   0.544E+00    0.181E+00
DAV:   3    -0.439687729991E+03   -0.62524E-02   -0.89683E-02  7215   0.102E+00    0.121E+00
DAV:   4    -0.439690204477E+03   -0.24745E-02   -0.18001E-02  7515   0.909E-01    0.222E-01
DAV:   5    -0.439689069202E+03    0.11353E-02   -0.55574E-03  7185   0.507E-01    0.106E-01
DAV:   6    -0.439689054513E+03    0.14688E-04   -0.58197E-04  7170   0.887E-02    0.767E-02
DAV:   7    -0.439689037891E+03    0.16623E-04   -0.48461E-05  4125   0.569E-02    0.236E-02
DAV:   8    -0.439689044985E+03   -0.70941E-05   -0.53220E-05  3300   0.505E-02    0.533E-03
DAV:   9    -0.439689047622E+03   -0.26376E-05   -0.24829E-05  3300   0.618E-02
   1 F= -.43968905E+03 E0= -.43968905E+03  d E =-.329723E-75
```

Transport needs the bands' slopes within a few kT of each edge, which a uniform mesh smooths over where a valley is narrow. So the levels were found on a 6×6×4 mesh. No band bends sharply enough near an edge to need a finer spacing there. The mesh has 76 distinct k-points. 21 valence and 9 conduction bands come within 1.2 eV of the edges, and BoltzTraP2 fitted each by a Fourier series that reaches 120 Å in real space. The density, the levels and the fit took 536 s on 60 CPUs (Intel Xeon).

These are the levels in eV that VASP returned at those k-points, beginning with the nearest to either edge. V1 is the highest valence level and C1 the lowest conduction level.

| k | V3 | V2 | V1 | C1 | C2 | C3 |
| --- | --- | --- | --- | --- | --- | --- |
| (0.5, 0, 0) | −0.6341 | −0.6153 | −0.5543 | 3.1032 | 3.1529 | 3.1762 |
| (0, 0, 0) | −0.6457 | −0.4875 | −0.3941 | 3.1477 | 3.1841 | 3.2570 |
| (0.5, 0, 0.25) | −0.6328 | −0.6186 | −0.5599 | 3.1033 | 3.1531 | 3.1747 |
| (0.5, 0, 0.5) | −0.6285 | −0.6240 | −0.5660 | 3.1034 | 3.1534 | 3.1731 |
| (0.5, 0.167, −0.25) | −0.6990 | −0.6052 | −0.5565 | 3.1057 | 3.1485 | 3.1838 |
| (0.5, 0.167, 0) | −0.6893 | −0.6183 | −0.5466 | 3.1058 | 3.1486 | 3.1855 |
| (0.167, −0.167, −0.25) | −0.6660 | −0.4526 | −0.3968 | 3.1403 | 3.1922 | 3.2229 |
| (0.5, 0.333, 0) | −0.7444 | −0.5778 | −0.5114 | 3.1060 | 3.1579 | 3.1918 |
| (0.5, 0.333, 0.25) | −0.7413 | −0.5756 | −0.5165 | 3.1063 | 3.1573 | 3.1910 |
| (0.5, 0.333, −0.25) | −0.7544 | −0.5699 | −0.5141 | 3.1064 | 3.1557 | 3.1912 |
| (0.5, 0.333, 0.5) | −0.7528 | −0.5671 | −0.5199 | 3.1066 | 3.1551 | 3.1904 |
| (0.5, 0.167, 0.5) | −0.6887 | −0.6157 | −0.5597 | 3.1068 | 3.1471 | 3.1845 |
| (0.5, 0.167, 0.25) | −0.6805 | −0.6286 | −0.5504 | 3.1069 | 3.1473 | 3.1861 |
| (0.167, −0.167, 0) | −0.6577 | −0.4505 | −0.3981 | 3.1424 | 3.1913 | 3.2228 |
| (0.5, 0.5, 0) | −0.7546 | −0.5441 | −0.4982 | 3.1081 | 3.1619 | 3.1869 |
| (0.5, 0.5, 0.25) | −0.7553 | −0.5412 | −0.4971 | 3.1085 | 3.1589 | 3.1866 |
| (0.5, 0.5, 0.5) | −0.7599 | −0.5384 | −0.4960 | 3.1090 | 3.1561 | 3.1864 |
| (0, 0, 0.25) | −0.6440 | −0.4816 | −0.4058 | 3.1510 | 3.1791 | 3.2551 |
| (0.167, −0.167, 0.5) | −0.6614 | −0.4509 | −0.4059 | 3.1421 | 3.1894 | 3.2219 |
| (0.167, −0.167, 0.25) | −0.6535 | −0.4482 | −0.4075 | 3.1444 | 3.1883 | 3.2219 |
| (0.333, 0.333, −0.25) | −0.6714 | −0.5713 | −0.5355 | 3.1176 | 3.1740 | 3.1895 |
| (0.333, 0.333, 0) | −0.6719 | −0.5749 | −0.5331 | 3.1180 | 3.1760 | 3.1892 |
| (0.333, 0.333, 0.5) | −0.6726 | −0.5756 | −0.5383 | 3.1183 | 3.1731 | 3.1896 |
| (0.333, 0.333, 0.25) | −0.6725 | −0.5806 | −0.5350 | 3.1188 | 3.1751 | 3.1892 |
| (0.167, 0, 0) | −0.6348 | −0.4508 | −0.4121 | 3.1497 | 3.1800 | 3.2196 |
| (0.333, 0.5, 0) | −0.7055 | −0.5352 | −0.4874 | 3.1226 | 3.1629 | 3.2023 |
| (0.333, 0.5, −0.25) | −0.7045 | −0.5333 | −0.4885 | 3.1231 | 3.1604 | 3.2028 |
| (0.333, 0.5, 0.25) | −0.7040 | −0.5353 | −0.4876 | 3.1232 | 3.1610 | 3.2030 |
| (0.333, −0.333, 0) | −0.7232 | −0.5196 | −0.4525 | 3.1232 | 3.1710 | 3.1930 |
| (0.333, −0.333, 0.25) | −0.7182 | −0.5124 | −0.4596 | 3.1232 | 3.1683 | 3.1934 |
| (0.333, 0.5, 0.5) | −0.7033 | −0.5333 | −0.4887 | 3.1236 | 3.1585 | 3.2035 |
| (0.333, −0.333, 0.5) | −0.7085 | −0.5112 | −0.4643 | 3.1244 | 3.1689 | 3.1927 |
| (0.333, −0.333, −0.25) | −0.7120 | −0.5192 | −0.4564 | 3.1245 | 3.1718 | 3.1922 |
| (0.333, −0.167, 0.25) | −0.6719 | −0.5045 | −0.4726 | 3.1248 | 3.1615 | 3.1955 |
| (0.333, −0.167, 0.5) | −0.6756 | −0.5119 | −0.4732 | 3.1253 | 3.1622 | 3.1966 |
| (0.167, 0, −0.25) | −0.6338 | −0.4492 | −0.4163 | 3.1473 | 3.1802 | 3.2187 |
| (0.333, −0.167, 0) | −0.6841 | −0.5066 | −0.4646 | 3.1261 | 3.1618 | 3.1959 |
| (0.333, −0.167, −0.25) | −0.6912 | −0.5121 | −0.4665 | 3.1266 | 3.1625 | 3.1971 |
| (0.333, 0.167, −0.25) | −0.6350 | −0.5805 | −0.5393 | 3.1270 | 3.1654 | 3.1801 |
| (0.333, 0.167, 0) | −0.6395 | −0.5711 | −0.5417 | 3.1279 | 3.1648 | 3.1823 |
| (0.167, 0, 0.25) | −0.6345 | −0.4557 | −0.4196 | 3.1537 | 3.1760 | 3.2184 |
| (0.333, 0.167, 0.5) | −0.6314 | −0.5855 | −0.5526 | 3.1289 | 3.1655 | 3.1782 |
| (0.333, 0.167, 0.25) | −0.6367 | −0.5726 | −0.5571 | 3.1298 | 3.1650 | 3.1802 |
| (0, 0.167, 0.25) | −0.6779 | −0.4733 | −0.4210 | 3.1402 | 3.1886 | 3.2566 |
| (0, 0, 0.5) | −0.6422 | −0.4722 | −0.4214 | 3.1560 | 3.1722 | 3.2534 |
| (0.167, −0.333, −0.25) | −0.6763 | −0.5019 | −0.4215 | 3.1416 | 3.1728 | 3.2394 |
| (0.333, 0, 0.5) | −0.6335 | −0.5464 | −0.4868 | 3.1310 | 3.1566 | 3.1835 |
| (0.333, 0, −0.25) | −0.6341 | −0.5380 | −0.4827 | 3.1310 | 3.1555 | 3.1858 |
| (0.167, 0, 0.5) | −0.6337 | −0.4549 | −0.4235 | 3.1513 | 3.1759 | 3.2176 |
| (0, 0.167, 0) | −0.6825 | −0.4678 | −0.4237 | 3.1452 | 3.1871 | 3.2568 |
| (0.333, 0, 0.25) | −0.6308 | −0.5311 | −0.4913 | 3.1329 | 3.1563 | 3.1832 |
| (0.333, 0, 0) | −0.6319 | −0.5241 | −0.4869 | 3.1330 | 3.1552 | 3.1855 |
| (0, 0.333, 0.5) | −0.6742 | −0.5508 | −0.4663 | 3.1342 | 3.1790 | 3.2590 |
| (0.167, −0.333, 0) | −0.6728 | −0.4981 | −0.4257 | 3.1426 | 3.1730 | 3.2398 |
| (0.167, −0.333, 0.5) | −0.6639 | −0.5011 | −0.4260 | 3.1422 | 3.1707 | 3.2381 |
| (0, 0.333, 0.25) | −0.6735 | −0.5490 | −0.4657 | 3.1359 | 3.1823 | 3.2596 |
| (0.167, 0.333, 0.5) | −0.6527 | −0.5604 | −0.5077 | 3.1361 | 3.1711 | 3.2343 |
| (0, 0.5, 0.5) | −0.6706 | −0.5902 | −0.4939 | 3.1364 | 3.1695 | 3.2612 |
| (0.167, 0.333, −0.25) | −0.6566 | −0.5504 | −0.5101 | 3.1369 | 3.1700 | 3.2341 |
| (0, 0.167, 0.5) | −0.6739 | −0.4718 | −0.4279 | 3.1426 | 3.1820 | 3.2557 |
| (0, 0.333, −0.25) | −0.6661 | −0.5491 | −0.4692 | 3.1378 | 3.1779 | 3.2593 |
| (0, 0.5, 0.25) | −0.6624 | −0.5864 | −0.4967 | 3.1387 | 3.1698 | 3.2619 |
| (0.167, −0.333, 0.25) | −0.6626 | −0.4970 | −0.4304 | 3.1432 | 3.1709 | 3.2385 |
| (0, 0.333, 0) | −0.6644 | −0.5472 | −0.4685 | 3.1396 | 3.1811 | 3.2599 |
| (0.167, 0.333, 0.25) | −0.6500 | −0.5603 | −0.5067 | 3.1400 | 3.1722 | 3.2344 |
| (0.167, 0.333, 0) | −0.6544 | −0.5505 | −0.5088 | 3.1407 | 3.1711 | 3.2343 |
| (0, 0.167, −0.25) | −0.6793 | −0.4651 | −0.4317 | 3.1480 | 3.1802 | 3.2559 |
| (0, 0.5, 0) | −0.6577 | −0.5826 | −0.4995 | 3.1410 | 3.1702 | 3.2625 |
| (0.167, 0.5, 0.5) | −0.6634 | −0.5481 | −0.4853 | 3.1436 | 3.1575 | 3.2438 |
| (0.167, 0.5, −0.25) | −0.6710 | −0.5475 | −0.4842 | 3.1448 | 3.1563 | 3.2442 |
| (0.167, 0.5, 0.25) | −0.6625 | −0.5467 | −0.4859 | 3.1464 | 3.1574 | 3.2445 |
| (0.167, 0.5, 0) | −0.6688 | −0.5461 | −0.4849 | 3.1475 | 3.1564 | 3.2449 |
| (0.167, 0.167, 0.5) | −0.6500 | −0.5159 | −0.4487 | 3.1501 | 3.1660 | 3.2254 |
| (0.167, 0.167, −0.25) | −0.6506 | −0.5045 | −0.4477 | 3.1522 | 3.1644 | 3.2256 |
| (0.167, 0.167, 0.25) | −0.6476 | −0.5042 | −0.4591 | 3.1530 | 3.1681 | 3.2259 |
| (0.167, 0.167, 0) | −0.6480 | −0.4922 | −0.4594 | 3.1568 | 3.1645 | 3.2260 |

BoltzTraP2 returned −0.3941 eV for the valence band's top and 3.1033 eV for the conduction band's bottom. Their difference is a gap of 3.497 eV, against 3.487 eV in the run that relaxed the cell, which had rVV10 and other settings. A semilocal gap is too narrow, and a hybrid functional widens it by mixing in exact exchange. In separate runs in our DFT code, the dielectric-dependent hybrid of r²SCAN made this state's gap 2.097 eV wider than r²SCAN did, so for transport the two sides were moved that much further apart. That matters only for carriers that heat excites across it, and leaves the masses as they are.

A series can swing between its points, so 40 further k-points beside the edges were calculated and kept out of the fit:

| k | V1 calculated | V1 fitted | C1 calculated | C1 fitted |
| --- | --- | --- | --- | --- |
| (0.005, −0.012, −0.011) | −0.3942 | −0.3943 | 3.1477 | 3.1476 |
| (−0.026, −0.009, 0.028) | −0.3949 | −0.3952 | 3.1480 | 3.1481 |
| (−0.016, 0.032, −0.071) | −0.3961 | −0.3970 | 3.1484 | 3.1483 |
| (−0.068, 0.059, 0.057) | −0.3949 | −0.3963 | 3.1458 | 3.1456 |
| (0.005, −0.012, 0.239) | −0.4051 | −0.4057 | 3.1514 | 3.1512 |
| (−0.026, −0.009, 0.278) | −0.4083 | −0.4091 | 3.1518 | 3.1518 |
| (−0.016, 0.032, 0.179) | −0.4008 | −0.4000 | 3.1474 | 3.1478 |
| (−0.068, 0.059, 0.307) | −0.4064 | −0.4074 | 3.1464 | 3.1468 |
| (0.171, −0.178, −0.011) | −0.3984 | −0.3986 | 3.1419 | 3.1419 |
| (0.14, −0.175, 0.028) | −0.3973 | −0.3996 | 3.1431 | 3.1428 |
| (0.15, −0.135, −0.071) | −0.3953 | −0.3953 | 3.1425 | 3.1424 |
| (0.099, −0.108, 0.057) | −0.3975 | −0.3999 | 3.1462 | 3.1458 |
| (0.171, −0.178, 0.489) | −0.4063 | −0.4064 | 3.1418 | 3.1417 |
| (0.14, −0.175, −0.472) | −0.4019 | −0.4047 | 3.1419 | 3.1416 |
| (0.15, −0.135, 0.429) | −0.4087 | −0.4086 | 3.1451 | 3.1450 |
| (0.099, −0.108, −0.443) | −0.4076 | −0.4100 | 3.1452 | 3.1450 |
| (0.171, −0.178, −0.261) | −0.3974 | −0.3975 | 3.1401 | 3.1401 |
| (0.14, −0.175, −0.222) | −0.3939 | −0.3962 | 3.1401 | 3.1399 |
| (0.15, −0.135, −0.321) | −0.3995 | −0.3998 | 3.1414 | 3.1414 |
| (0.099, −0.108, −0.193) | −0.3961 | −0.3983 | 3.1423 | 3.1419 |
| (−0.495, −0.012, −0.011) | −0.5545 | −0.5543 | 3.1033 | 3.1033 |
| (0.474, −0.009, 0.028) | −0.5515 | −0.5519 | 3.1040 | 3.1044 |
| (0.484, 0.032, −0.071) | −0.5558 | −0.5548 | 3.1038 | 3.1038 |
| (0.432, 0.059, 0.057) | −0.5519 | −0.5497 | 3.1110 | 3.1110 |
| (−0.495, −0.012, 0.239) | −0.5598 | −0.5596 | 3.1033 | 3.1033 |
| (0.474, −0.009, 0.278) | −0.5592 | −0.5593 | 3.1040 | 3.1045 |
| (0.484, 0.032, 0.179) | −0.5584 | −0.5576 | 3.1041 | 3.1043 |
| (0.432, 0.059, 0.307) | −0.5615 | −0.5579 | 3.1111 | 3.1115 |
| (−0.495, −0.012, 0.489) | −0.5661 | −0.5660 | 3.1035 | 3.1035 |
| (0.474, −0.009, −0.472) | −0.5617 | −0.5623 | 3.1042 | 3.1044 |
| (0.484, 0.032, 0.429) | −0.5665 | −0.5654 | 3.1041 | 3.1043 |
| (0.432, 0.059, −0.443) | −0.5624 | −0.5577 | 3.1107 | 3.1105 |
| (−0.495, 0.155, −0.011) | −0.5471 | −0.5469 | 3.1054 | 3.1057 |
| (0.474, 0.158, 0.028) | −0.5555 | −0.5535 | 3.1073 | 3.1065 |
| (0.484, 0.199, −0.071) | −0.5464 | −0.5481 | 3.1066 | 3.1058 |
| (0.432, 0.226, 0.057) | −0.5520 | −0.5539 | 3.1107 | 3.1088 |
| (−0.495, 0.155, −0.261) | −0.5577 | −0.5570 | 3.1054 | 3.1056 |
| (0.474, 0.158, −0.222) | −0.5639 | −0.5615 | 3.1070 | 3.1063 |
| (0.484, 0.199, −0.321) | −0.5579 | −0.5580 | 3.1072 | 3.1064 |
| (0.432, 0.226, −0.193) | −0.5560 | −0.5567 | 3.1106 | 3.1088 |

Over all the bands, weighted by how near each level is to its edge, the root mean square miss is 2.2 meV. The series doesn't overshoot the calculated edges.

### Valleys and band edges

A valley is a minimum of a band's distance from the gap. Minima with a barrier of under 15 meV between them count as one valley, which is placed at a point of symmetry if it holds one, and its depth is that of its lowest point. These lie within 0.3 eV of their edge. Copies are those that symmetry makes, less any that are joined in that way, and more copies or bands hold more carriers at the same energy.

| Carriers | k | Depth (eV) | Copies | Bands |
| --- | --- | --- | --- | --- |
| holes | (0, 0, 0) | 0.000 | 1 | 1 |
| holes | (−0.167, 0.067, 0.25) | 0.048 | 2 | 1 |
| holes | (0.5, 0, 0.5) | 0.229 | 1 | 1 |
| holes | (0.5, 0, 0) | 0.276 | 1 | 1 |
| electrons | (0.5, 0, 0) | 0.000 | 1 | 1 |
| electrons | (0.5, 0, 0) | 0.043 | 1 | 1 |
| electrons | (0.5, 0, 0.5) | 0.070 | 1 | 1 |
| electrons | (0.5, 0.5, 0) | 0.104 | 1 | 1 |
| electrons | (0, 0, 0) | 0.228 | 1 | 1 |

The highest valence band is 0.17 eV wide among the calculated points, and the lowest conduction band 0.05 eV.

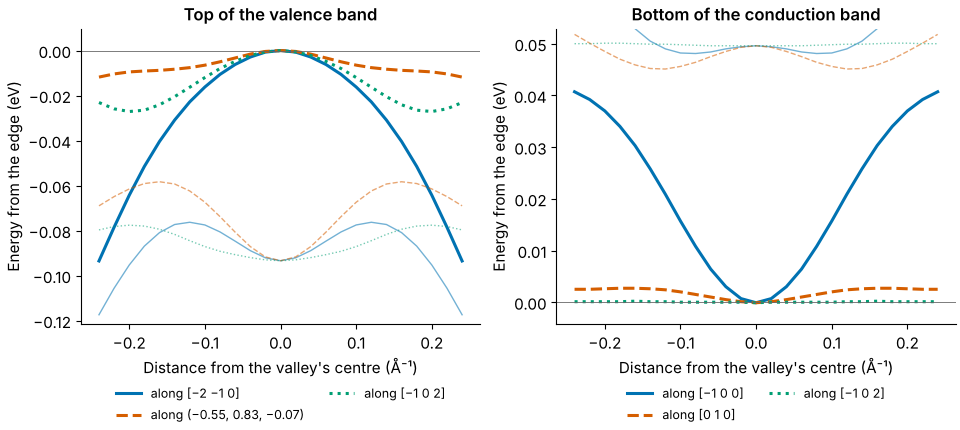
The interpolated bands of LiScAlPbBr9 (F2) near each edge, in r²SCAN, along the three principal axes of that side's conductivity. Thick lines are the band at the edge, and thin ones any of the next three that come into view. The two panels have their own scales.

The band at the holes' edge, in eV from that edge, through k = (0, 0, 0):

| Distance (Å⁻¹) | Along [−2 −1 0] | Along (−0.55, 0.83, −0.07) | Along [−1 0 2] |
| --- | --- | --- | --- |
| −0.24 | −0.0935 | −0.0118 | −0.0231 |
| −0.22 | −0.0785 | −0.0104 | −0.0259 |
| −0.20 | −0.0643 | −0.0095 | −0.0271 |
| −0.18 | −0.0515 | −0.0091 | −0.0265 |
| −0.16 | −0.0404 | −0.0088 | −0.0241 |
| −0.14 | −0.0309 | −0.0083 | −0.0205 |
| −0.12 | −0.0228 | −0.0076 | −0.0163 |
| −0.10 | −0.0162 | −0.0065 | −0.0120 |
| −0.08 | −0.0106 | −0.0050 | −0.0080 |
| −0.06 | −0.0062 | −0.0033 | −0.0048 |
| −0.04 | −0.0029 | −0.0016 | −0.0022 |
| −0.02 | −0.0007 | −0.0004 | −0.0006 |
| 0.00 | 0.0000 | 0.0000 | 0.0000 |
| 0.02 | −0.0007 | −0.0004 | −0.0006 |
| 0.04 | −0.0029 | −0.0016 | −0.0022 |
| 0.06 | −0.0062 | −0.0033 | −0.0048 |
| 0.08 | −0.0106 | −0.0050 | −0.0080 |
| 0.10 | −0.0162 | −0.0065 | −0.0120 |
| 0.12 | −0.0228 | −0.0076 | −0.0163 |
| 0.14 | −0.0309 | −0.0083 | −0.0205 |
| 0.16 | −0.0404 | −0.0088 | −0.0241 |
| 0.18 | −0.0515 | −0.0091 | −0.0265 |
| 0.20 | −0.0643 | −0.0095 | −0.0271 |
| 0.22 | −0.0785 | −0.0104 | −0.0259 |
| 0.24 | −0.0935 | −0.0118 | −0.0231 |

Its rise is its mean move away from the gap at ±0.04 Å⁻¹, and a parabola has m/mₑ = 3.81 eV Å² × k² over that rise. These masses are the fitted series' at this one point, and the next section's average over all the warm carriers. A rise that is smaller than the fit's miss of 2.2 meV gives only a rough one.

| Along | Rise (meV) | Mass (mₑ) |
| --- | --- | --- |
| [−2 −1 0] | 2.90 | 2.1 |
| (−0.55, 0.83, −0.07) | 1.60 | 3.8 |
| [−1 0 2] | 2.20 | 2.8 |

The band at the electrons' edge, in eV from that edge, through k = (0.5, 0, 0):

| Distance (Å⁻¹) | Along [−1 0 0] | Along [0 1 0] | Along [−1 0 2] |
| --- | --- | --- | --- |
| −0.24 | 0.0407 | 0.0025 | 0.0001 |
| −0.22 | 0.0392 | 0.0025 | 0.0001 |
| −0.20 | 0.0370 | 0.0026 | 0.0001 |
| −0.18 | 0.0340 | 0.0027 | 0.0001 |
| −0.16 | 0.0303 | 0.0027 | 0.0002 |
| −0.14 | 0.0258 | 0.0026 | 0.0001 |
| −0.12 | 0.0209 | 0.0024 | 0.0001 |
| −0.10 | 0.0157 | 0.0020 | 0.0000 |
| −0.08 | 0.0108 | 0.0015 | 0.0000 |
| −0.06 | 0.0064 | 0.0010 | 0.0000 |
| −0.04 | 0.0030 | 0.0005 | 0.0000 |
| −0.02 | 0.0007 | 0.0001 | 0.0000 |
| 0.00 | −0.0001 | −0.0001 | −0.0001 |
| 0.02 | 0.0007 | 0.0001 | 0.0000 |
| 0.04 | 0.0030 | 0.0005 | 0.0000 |
| 0.06 | 0.0064 | 0.0010 | 0.0000 |
| 0.08 | 0.0108 | 0.0015 | 0.0000 |
| 0.10 | 0.0157 | 0.0020 | 0.0000 |
| 0.12 | 0.0209 | 0.0024 | 0.0001 |
| 0.14 | 0.0258 | 0.0026 | 0.0001 |
| 0.16 | 0.0303 | 0.0027 | 0.0002 |
| 0.18 | 0.0340 | 0.0027 | 0.0001 |
| 0.20 | 0.0370 | 0.0026 | 0.0001 |
| 0.22 | 0.0392 | 0.0025 | 0.0001 |
| 0.24 | 0.0407 | 0.0025 | 0.0001 |

Its rises and masses are found in the same way. A rise that is smaller than the fit's miss gives only a rough mass.

| Along | Rise (meV) | Mass (mₑ) |
| --- | --- | --- |
| [−1 0 0] | 3.10 | 2.0 |
| [0 1 0] | 0.60 | 10 |
| [−1 0 2] | 0.10 | flat |

### Effective masses

The mass that counts for conduction averages over every valley and band that the carriers occupy. With one time τ between collisions, σ = ne²τ/m, so the calculated σ/τ and n give the tensor 1/m without any knowledge of τ.

For holes at 300 K, BoltzTraP2 returned these densities and conductivities, with σ/τ in 10¹⁶ S/(m s):

| Fermi level into the band (eV) | Holes per cm³ | xx | xy | xz | yy | yz | zz |
| --- | --- | --- | --- | --- | --- | --- | --- |
| −0.270 | 1.12×10¹⁶ | 0.0105 | 0.0045 | 0.0001 | 0.0066 | −0.0002 | 0.0009 |
| −0.250 | 2.43×10¹⁶ | 0.0227 | 0.0098 | 0.0002 | 0.0143 | −0.0004 | 0.0019 |
| −0.230 | 5.26×10¹⁶ | 0.0493 | 0.0213 | 0.0004 | 0.0309 | −0.0008 | 0.0041 |
| −0.210 | 1.14×10¹⁷ | 0.1068 | 0.0462 | 0.0009 | 0.0670 | −0.0017 | 0.0089 |
| −0.190 | 2.47×10¹⁷ | 0.2314 | 0.1002 | 0.0020 | 0.1451 | −0.0038 | 0.0192 |
| −0.170 | 5.36×10¹⁷ | 0.5015 | 0.2172 | 0.0043 | 0.3145 | −0.0082 | 0.0417 |
| −0.150 | 1.16×10¹⁸ | 1.0862 | 0.4705 | 0.0093 | 0.6813 | −0.0177 | 0.0902 |
| −0.130 | 2.51×10¹⁸ | 2.3509 | 1.0182 | 0.0200 | 1.4746 | −0.0383 | 0.1949 |
| −0.110 | 5.43×10¹⁸ | 5.0791 | 2.1997 | 0.0428 | 3.1859 | −0.0822 | 0.4193 |
| −0.090 | 1.17×10¹⁹ | 10.9313 | 4.7336 | 0.0904 | 6.8573 | −0.1747 | 0.8943 |
| −0.070 | 2.50×10¹⁹ | 23.3384 | 10.1033 | 0.1855 | 14.6427 | −0.3633 | 1.8732 |
| −0.050 | 5.27×10¹⁹ | 49.0145 | 21.2070 | 0.3575 | 30.7634 | −0.7224 | 3.7819 |

Between those rows, the 1.0×10¹⁷ holes per cm³ of a net doping of 10¹⁷ have this σ/τ, in the same unit:

```
    0.093590     0.040539     0.000801
    0.040539     0.058698    -0.001530
    0.000801    -0.001530     0.007785
```

Dividing by ne²/mₑ = 0.2818, also in that unit, gives 1/m in 1/mₑ:

```
    0.33212     0.14386     0.00284
    0.14386     0.20830    -0.00543
    0.00284    -0.00543     0.02763
```

Its principal masses are 2.3 along [2 1 0], 8.8 along (−0.55, 0.83, −0.07) and over 30 along [−1 0 2]. The conductivity mass of grains side by side is their harmonic mean, 5.28 mₑ. The Fermi level lies 0.213 eV from the edge, inside the gap, where one parabolic band of free electrons would hold 6.52×10¹⁵ per cm³. The density-of-states mass is therefore (1.00×10¹⁷/6.52×10¹⁵)^(2/3) = 6.17 mₑ.

With four different tenths of the k-points left out of the fit, though never the two at the edges, the conductivity mass is 5.291, 5.280, 5.288 and 5.316. Its largest change, 0.034 mₑ, is taken as the error from the sampling.

For electrons at 300 K, BoltzTraP2 returned these densities and conductivities, with σ/τ in 10¹⁶ S/(m s):

| Fermi level into the band (eV) | Electrons per cm³ | xx | xy | xz | yy | yz | zz |
| --- | --- | --- | --- | --- | --- | --- | --- |
| −0.300 | 1.16×10¹⁶ | 0.0025 | 0.0000 | 0.0000 | 0.0004 | 0.0000 | 0.0001 |
| −0.280 | 2.52×10¹⁶ | 0.0054 | 0.0001 | 0.0000 | 0.0008 | 0.0000 | 0.0001 |
| −0.260 | 5.46×10¹⁶ | 0.0116 | 0.0002 | 0.0000 | 0.0018 | 0.0000 | 0.0002 |
| −0.240 | 1.18×10¹⁷ | 0.0252 | 0.0003 | 0.0000 | 0.0038 | −0.0001 | 0.0005 |
| −0.220 | 2.57×10¹⁷ | 0.0546 | 0.0007 | 0.0000 | 0.0083 | −0.0002 | 0.0011 |
| −0.200 | 5.56×10¹⁷ | 0.1184 | 0.0016 | 0.0000 | 0.0179 | −0.0003 | 0.0024 |
| −0.180 | 1.21×10¹⁸ | 0.2566 | 0.0034 | 0.0000 | 0.0389 | −0.0007 | 0.0053 |
| −0.160 | 2.61×10¹⁸ | 0.5556 | 0.0075 | 0.0000 | 0.0842 | −0.0016 | 0.0115 |
| −0.140 | 5.66×10¹⁸ | 1.2020 | 0.0162 | 0.0001 | 0.1824 | −0.0034 | 0.0248 |
| −0.120 | 1.22×10¹⁹ | 2.5939 | 0.0350 | 0.0001 | 0.3945 | −0.0074 | 0.0536 |
| −0.100 | 2.64×10¹⁹ | 5.5693 | 0.0754 | 0.0003 | 0.8512 | −0.0159 | 0.1156 |
| −0.080 | 5.66×10¹⁹ | 11.8289 | 0.1616 | 0.0006 | 1.8267 | −0.0339 | 0.2480 |

Between those rows, the 1.0×10¹⁷ electrons per cm³ of a net doping of 10¹⁷ have this σ/τ, in the same unit:

```
    0.021287     0.000286     0.000001
    0.000286     0.003223    -0.000060
    0.000001    -0.000060     0.000438
```

Dividing by ne²/mₑ = 0.2818, also in that unit, gives 1/m in 1/mₑ:

```
    0.07554     0.00102     0.00000
    0.00102     0.01144    -0.00021
    0.00000    -0.00021     0.00156
```

Its principal masses are 13 along [1 0 0], over 30 along [0 1 0] and over 30 along [−1 0 2]. The conductivity mass of grains side by side is their harmonic mean, 33.9 mₑ, which says only that the band is flat and its carriers are localised. The Fermi level lies 0.244 eV from the edge, inside the gap, where one parabolic band of free electrons would hold 1.97×10¹⁵ per cm³. The density-of-states mass is therefore (1.00×10¹⁷/1.97×10¹⁵)^(2/3) = 13.7 mₑ.

With four different tenths of the k-points left out of the fit, though never the two at the edges, the conductivity mass is 34.23, 33.97, 34.04 and 34.10. Its largest change, 0.35 mₑ, is taken as the error from the sampling. BoltzTraP2's four fits and sums, for both carriers, took 21 s on 4 CPUs (AMD EPYC).

Hotter carriers reach further from the edge, where a band is no longer a parabola and other valleys begin:

| Carriers | T (K) | Lightest | Middle | Heaviest | Conductivity mass | Density-of-states mass |
| --- | --- | --- | --- | --- | --- | --- |
| holes | 300 | 2.34 | 8.77 | over 30 | 5.28 | 6.17 |
| holes | 600 | 3.28 | 12.5 | over 30 | 7.57 | 5.73 |
| holes | 900 | 4.56 | 16.6 | over 30 | 10.5 | 5.36 |
| electrons | 300 | 13.2 | over 30 | over 30 | over 30 | 13.7 |
| electrons | 600 | 23.5 | over 30 | over 30 | over 30 | 11.4 |
| electrons | 900 | over 30 | over 30 | over 30 | over 30 | 9.73 |

### The undoped crystal

A band holds carriers as N = 2(m kT/2πħ²)^(3/2) levels at its edge would, with m the density-of-states mass above. Heat then excites nᵢ = √(N_c N_v) exp(−E_g/2kT) of each kind. The gap is 3.497 + 2.097 = 5.594 eV, with the correction from the dielectric-dependent hybrid of r²SCAN, and is kept at its value for atoms at rest. Hybrids differ in how much exact exchange they mix in, and so in the gap. In the calculation of this polymorph's optics, HSE06 widens it by 4.348 − 3.487 = 0.861 eV. That would multiply nᵢ at 300 K by exp((2.097 − 0.861) eV/2kT), which is about 2.4×10¹⁰, and shows how uncertain nᵢ is.

| T (K) | N_c (per cm³) | N_v (per cm³) | E_g/2kT | nᵢ (per cm³) | Fermi level above the valence top (eV) |
| --- | --- | --- | --- | --- | --- |
| 300 | 1.27×10²¹ | 3.85×10²⁰ | 108.20 | 7.15×10⁻²⁷ | 2.782 |
| 600 | 2.73×10²¹ | 9.73×10²⁰ | 54.10 | 0.00521 | 2.771 |
| 900 | 3.96×10²¹ | 1.62×10²¹ | 36.07 | 5.49×10⁵ | 2.763 |

### Limits

A mass's error bar is its largest change when a tenth of the k-points is left out of the fit. That covers the sampling alone, and not the functional or the model. Spin–orbit coupling is left out of F2-1, though heavy elements make up much of a band edge in the run that relaxed the cell, so that side's mass is uncertain. No Boltzmann mobility is given for holes. The holes' conductivity mass is over 3 electron masses, so they would go only about an atomic spacing between collisions, and band transport doesn't describe them. No Boltzmann mobility is given for electrons. The electrons' conductivity mass is over 3 electron masses, so they would go only about an atomic spacing between collisions, and band transport doesn't describe them. Whether the crystal can be doped is a question for its defects.

## Thermoelectric transport in LiScAlPbBr9 (F2)

The bands are VASP's, in r²SCAN, with a Hubbard U where the polymorph has one.

The values are those of state F2-1, which stands for the polymorph. The bands, and any rates of scattering, are those of the calculation of the carriers.

### From the bands alone

The Seebeck coefficient S is the mean entropy that a carrier takes with it, over its charge. It depends on how the time between collisions changes with energy, and not on its size, so with few carriers, all of one kind, the bands nearly settle it. Rigid bands are filled to each doping. Two simple models show how much it hangs on the scattering: one time for all carriers, and a rate in proportion to the density of states, as sound waves give. σ/τ is the conductivity for each second of that one time. A mean S is tr(σS)/tr σ, in which each direction counts by its conductivity, so off-diagonal terms can put it outside the three entries shown. The second model's rate can turn the sign of S, which is that model's doing and no prediction. Where heat excites about as many carriers as the doping gives, electrons and holes cancel in S, which then hangs on the gap and on the ratio of their times.

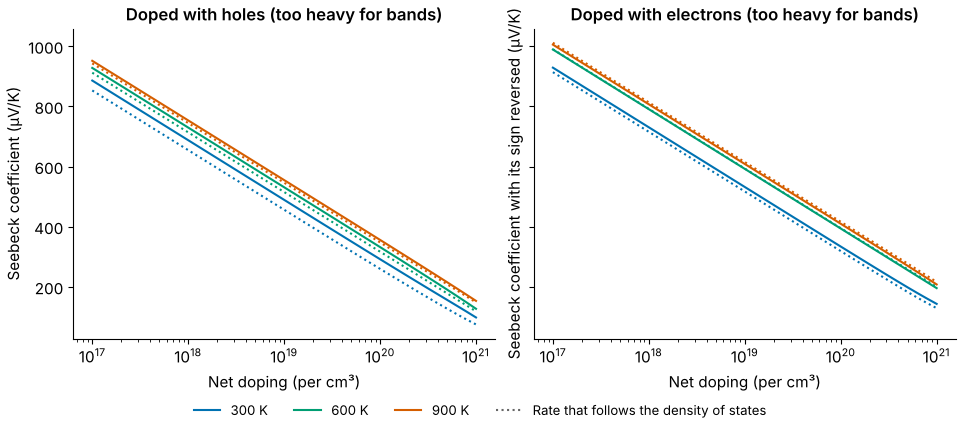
The Seebeck coefficient of LiScAlPbBr9 (F2) from its bands alone, for grains side by side. Solid lines give every carrier the same time between collisions, and dotted ones a rate of scattering in proportion to the density of states. Where the carriers are too heavy for bands, the values are only formal.

With holes, which are too heavy for band transport, so that these are formal values, BoltzTraP2's sums give the following, with S in μV/K:

| T (K) | Net doping per cm³ | Fermi level into the band (eV) | S xx | S yy | S zz | Mean S | Mean S in the second model | σ/τ (S/(m s)) |
| --- | --- | --- | --- | --- | --- | --- | --- | --- |
| 300 | 10¹⁷ | −0.213 | +891 | +892 | +795 | +886 | +853 | 5.34×10¹⁴ |
| 300 | 3×10¹⁷ | −0.185 | +796 | +798 | +700 | +791 | +758 | 1.60×10¹⁵ |
| 300 | 10¹⁸ | −0.154 | +692 | +694 | +597 | +687 | +654 | 5.33×10¹⁵ |
| 300 | 3×10¹⁸ | −0.125 | +597 | +599 | +502 | +593 | +560 | 1.60×10¹⁶ |
| 300 | 10¹⁹ | −0.094 | +494 | +496 | +398 | +489 | +456 | 5.33×10¹⁶ |
| 300 | 3×10¹⁹ | −0.065 | +399 | +401 | +304 | +395 | +362 | 1.59×10¹⁷ |
| 300 | 10²⁰ | −0.032 | +295 | +297 | +201 | +292 | +260 | 5.24×10¹⁷ |
| 300 | 3×10²⁰ | +0.002 | +201 | +202 | +112 | +199 | +168 | 1.52×10¹⁸ |
| 300 | 10²¹ | +0.051 | +98 | +94 | +52 | +98 | +75 | 4.45×10¹⁸ |
| 600 | 10¹⁷ | −0.475 | +930 | +930 | +886 | +928 | +912 | 3.72×10¹⁴ |
| 600 | 3×10¹⁷ | −0.418 | +835 | +835 | +792 | +833 | +817 | 1.12×10¹⁵ |
| 600 | 10¹⁸ | −0.356 | +731 | +731 | +688 | +729 | +714 | 3.72×10¹⁵ |
| 600 | 3×10¹⁸ | −0.299 | +637 | +637 | +593 | +635 | +619 | 1.12×10¹⁶ |
| 600 | 10¹⁹ | −0.237 | +533 | +533 | +490 | +531 | +515 | 3.71×10¹⁶ |
| 600 | 3×10¹⁹ | −0.179 | +438 | +438 | +396 | +436 | +420 | 1.11×10¹⁷ |
| 600 | 10²⁰ | −0.116 | +334 | +334 | +293 | +332 | +317 | 3.66×10¹⁷ |
| 600 | 3×10²⁰ | −0.055 | +237 | +238 | +203 | +236 | +222 | 1.06×10¹⁸ |
| 600 | 10²¹ | +0.023 | +128 | +129 | +115 | +127 | +118 | 3.07×10¹⁸ |
| 900 | 10¹⁷ | −0.752 | +951 | +964 | +950 | +951 | +943 | 2.69×10¹⁴ |
| 900 | 3×10¹⁷ | −0.667 | +856 | +870 | +856 | +857 | +848 | 8.08×10¹⁴ |
| 900 | 10¹⁸ | −0.573 | +752 | +766 | +753 | +753 | +745 | 2.69×10¹⁵ |
| 900 | 3×10¹⁸ | −0.488 | +658 | +671 | +658 | +659 | +650 | 8.08×10¹⁵ |
| 900 | 10¹⁹ | −0.394 | +554 | +568 | +555 | +555 | +546 | 2.69×10¹⁶ |
| 900 | 3×10¹⁹ | −0.309 | +459 | +473 | +461 | +460 | +451 | 8.04×10¹⁶ |
| 900 | 10²⁰ | −0.214 | +355 | +369 | +358 | +356 | +348 | 2.65×10¹⁷ |
| 900 | 3×10²⁰ | −0.125 | +259 | +274 | +267 | +260 | +253 | 7.68×10¹⁷ |
| 900 | 10²¹ | −0.017 | +151 | +172 | +177 | +153 | +148 | 2.26×10¹⁸ |

With four different tenths of the k-points left out of the fit, the mean S at 300 K and 10¹⁹ holes per cm³ is +489.2, +488.6, +488.4 and +489.8.

With electrons, which are too heavy for band transport, so that these are formal values, BoltzTraP2's sums give the following, with S in μV/K:

| T (K) | Net doping per cm³ | Fermi level into the band (eV) | S xx | S yy | S zz | Mean S | Mean S in the second model | σ/τ (S/(m s)) |
| --- | --- | --- | --- | --- | --- | --- | --- | --- |
| 300 | 10¹⁷ | −0.244 | −920 | −982 | −964 | −929 | −914 | 8.32×10¹³ |
| 300 | 3×10¹⁷ | −0.216 | −825 | −887 | −869 | −834 | −819 | 2.49×10¹⁴ |
| 300 | 10¹⁸ | −0.185 | −721 | −784 | −766 | −730 | −715 | 8.31×10¹⁴ |
| 300 | 3×10¹⁸ | −0.156 | −627 | −689 | −671 | −636 | −621 | 2.49×10¹⁵ |
| 300 | 10¹⁹ | −0.125 | −523 | −585 | −567 | −532 | −517 | 8.29×10¹⁵ |
| 300 | 3×10¹⁹ | −0.097 | −428 | −490 | −472 | −437 | −422 | 2.47×10¹⁶ |
| 300 | 10²⁰ | −0.065 | −325 | −386 | −367 | −334 | −319 | 8.09×10¹⁶ |
| 300 | 3×10²⁰ | −0.035 | −232 | −289 | −269 | −240 | −225 | 2.29×10¹⁷ |
| 300 | 10²¹ | +0.003 | −136 | −178 | −154 | −143 | −129 | 6.35×10¹⁷ |
| 600 | 10¹⁷ | −0.528 | −988 | −996 | −973 | −989 | −990 | 4.85×10¹³ |
| 600 | 3×10¹⁷ | −0.471 | −893 | −901 | −878 | −894 | −895 | 1.45×10¹⁴ |
| 600 | 10¹⁸ | −0.409 | −790 | −797 | −774 | −791 | −792 | 4.85×10¹⁴ |
| 600 | 3×10¹⁸ | −0.352 | −695 | −703 | −680 | −696 | −697 | 1.45×10¹⁵ |
| 600 | 10¹⁹ | −0.290 | −591 | −599 | −576 | −592 | −593 | 4.84×10¹⁵ |
| 600 | 3×10¹⁹ | −0.233 | −497 | −504 | −481 | −497 | −499 | 1.45×10¹⁶ |
| 600 | 10²⁰ | −0.170 | −393 | −400 | −376 | −394 | −395 | 4.79×10¹⁶ |
| 600 | 3×10²⁰ | −0.111 | −299 | −304 | −280 | −299 | −301 | 1.40×10¹⁷ |
| 600 | 10²¹ | −0.043 | −196 | −195 | −169 | −196 | −200 | 4.31×10¹⁷ |
| 900 | 10¹⁷ | −0.821 | −1005 | −1011 | −984 | −1005 | −1012 | 3.59×10¹³ |
| 900 | 3×10¹⁷ | −0.736 | −910 | −916 | −889 | −911 | −917 | 1.08×10¹⁴ |
| 900 | 10¹⁸ | −0.642 | −806 | −813 | −785 | −807 | −813 | 3.59×10¹⁴ |
| 900 | 3×10¹⁸ | −0.557 | −711 | −718 | −691 | −712 | −719 | 1.08×10¹⁵ |
| 900 | 10¹⁹ | −0.464 | −608 | −614 | −588 | −608 | −615 | 3.59×10¹⁵ |
| 900 | 3×10¹⁹ | −0.378 | −513 | −519 | −493 | −514 | −520 | 1.07×10¹⁶ |
| 900 | 10²⁰ | −0.284 | −409 | −415 | −389 | −410 | −416 | 3.56×10¹⁶ |
| 900 | 3×10²⁰ | −0.197 | −314 | −320 | −293 | −314 | −321 | 1.05×10¹⁷ |
| 900 | 10²¹ | −0.096 | −207 | −213 | −184 | −208 | −216 | 3.30×10¹⁷ |

With four different tenths of the k-points left out of the fit, the mean S at 300 K and 10¹⁹ electrons per cm³ is −531.6, −531.7, −531.5 and −531.7.

### Limits

The error bar on a Seebeck coefficient from the bands alone is its largest change when a tenth of the k-points is left out of the fit. That covers the sampling alone, and not the functional or the model. Spin–orbit coupling is left out of F2-1, though heavy elements make up much of a band edge in the run that relaxed the cell, so that side's mass is uncertain. No power factor is given for holes. The holes' conductivity mass is over 3 electron masses, so they would go only about an atomic spacing between collisions, and band transport doesn't describe them. No power factor is given for electrons. The electrons' conductivity mass is over 3 electron masses, so they would go only about an atomic spacing between collisions, and band transport doesn't describe them. The holes are so heavy that they may hop, and the Seebeck coefficient of a band then doesn't apply. The electrons are so heavy that they may hop, and the Seebeck coefficient of a band then doesn't apply. The bands are taken as rigid, and as they are at 0 K. Whether the crystal can be doped so far, or survives these temperatures, isn't decided here.
